# Simulated properties of Zr5Po4F12, polymorph S8

The nominal charges in Zr5Po4F12 are Zr +4, Po -2 and F -1. A structure search gave the polymorphs and their orderings their names. PET-MAD and PET-OMat are open learned potentials, and are named wherever they're used. Our DFT code, like VASP, is a plane-wave DFT code. These logs supplement a report on the compound, whose other calculations supply the inputs that aren't derived here.

S8, an ordered state, as partly relaxed in r²SCAN+rVV10 with no U, in fractional coordinates:
P1; a 7.724, b 8.498, c 14.493, α 83.6, β 82.4, γ 63.0
Zr 0.901 0.957 0.764
Zr 0.078 0.815 0.272
Zr 0.848 0.355 0.269
Zr 0.916 0.063 0.517
Zr 0.550 0.055 0.011
Zr 0.405 0.952 0.764
Zr 0.618 0.815 0.273
Zr 0.309 0.355 0.270
Zr 0.409 0.063 0.517
Zr 0.037 0.055 0.010
Po 0.128 0.350 0.081
Po 0.001 0.238 0.819
Po 0.736 0.738 0.881
Po 0.275 0.787 0.618
Po 0.635 0.349 0.057
Po 0.497 0.239 0.821
Po 0.228 0.740 0.882
Po 0.778 0.784 0.611
F 0.706 0.594 0.192
F 0.151 0.195 0.296
F 0.106 0.174 0.519
F 0.619 0.157 0.501
F 0.067 0.910 0.407
F 0.999 0.503 0.291
F 0.667 0.588 0.355
F 0.848 0.936 0.026
F 0.846 0.264 0.411
F 0.902 0.091 0.262
F 0.871 0.807 0.195
F 0.341 0.828 0.272
F 0.251 0.594 0.192
F 0.541 0.910 0.136
F 0.338 0.162 0.642
F 0.330 0.264 0.411
F 0.468 0.910 0.407
F 0.566 0.369 0.290
F 0.214 0.588 0.355
F 0.336 0.978 0.996
F 0.823 0.165 0.642
F 0.522 0.092 0.262
F 0.127 0.910 0.136
F 0.819 0.832 0.355
Zr has 7 or 8 Po/F at 1.99–3.25 Å (uncounted ones from 2.95).
By those neighbours, the Zr polyhedra share corners, edges and faces with one another and form a three-dimensional network. All the bonds between cations and anions together form a three-dimensional network.

A calculation below may use another cell or other axes, or relax the structure again.

## Charges and bonding of Zr5Po4F12 in polymorph S8

It is one ordered structure, in space group P1.

Bader's analysis divides space at the surfaces across which the electron density has no gradient, so that each nucleus has a basin. The basins were found in the density of all electrons, rebuilt from the projector-augmented waves, with the weights of Yu and Trinkle in critic2. The smooth valence density was then added up in them, since a grid can't resolve the cusps at the nuclei.

The cell has 42 atoms, and these vectors in Å, which fix the axes x, y and z and all fractional coordinates: a₁ = (7.7236, 0.0000, 0.0000); a₂ = (3.8580, 7.5723, 0.0000); a₃ = (1.9157, 0.8476, 14.3403). The density is that of r²SCAN+rVV10 in VASP at 600 eV, on a 3×3×2 mesh of k-points, and is tabulated on a grid of 120×128×216 points.

```
       N       E                     dE             d eps       ncg     rms          rms(c)
DAV:   1    -0.908931154839E+03   -0.90893E+03   -0.18767E+01  7384   0.170E+01    0.438E+00
DAV:   2    -0.908332190320E+03    0.59896E+00   -0.20328E+00  8656   0.114E+01    0.186E+00
DAV:   3    -0.908312916659E+03    0.19274E-01   -0.59715E-01  9080   0.297E+00    0.968E-01
DAV:   4    -0.908310728903E+03    0.21878E-02   -0.76718E-02  8832   0.158E+00    0.436E-01
DAV:   5    -0.908310759886E+03   -0.30983E-04   -0.17735E-02  9128   0.644E-01    0.132E-01
DAV:   6    -0.908311113146E+03   -0.35326E-03   -0.45535E-03  9168   0.329E-01    0.102E-01
DAV:   7    -0.908311074451E+03    0.38696E-04   -0.14809E-03  8376   0.198E-01    0.258E-02
DAV:   8    -0.908311090934E+03   -0.16484E-04   -0.21752E-04  5920   0.611E-02    0.114E-02
DAV:   9    -0.908311100737E+03   -0.98025E-05   -0.60167E-05  4904   0.410E-02
   1 F= -.90831110E+03 E0= -.90831110E+03  d E =-.129520E-48
```

This is critic2's table, with the atoms in order of atomic number. Volumes are in bohr³, each of 0.14818 Å³. The last column has the valence electrons in each basin, and the columns cp, ncp and mult, which label the sites, aren't used. Nor are Pop and Lap, the sums of the whole density and its Laplacian, which the cusps spoil.

```
* Integrated atomic properties
# Integrable properties 1 to 4
# Id   cp   ncp   Name  Z   mult     Volume            Pop             Lap          electrons
  1    1    1      F    9   --   8.91734981E+01  9.72835166E+00  1.53543244E-01  7.74817167E+00
  2    2    2      F    9   --   8.40539888E+01  9.89412128E+00  2.21808376E-01  7.76572374E+00
  3    3    3      F    9   --   1.07269288E+02  9.83949147E+00 -6.39016450E-01  7.74770955E+00
  4    4    4      F    9   --   1.10021702E+02  9.75745511E+00  1.84466076E+00  7.75398161E+00
  5    5    5      F    9   --   9.10547978E+01  9.74382288E+00  3.60446906E-01  7.75414926E+00
  6    6    6      F    9   --   8.09318839E+01  9.76816993E+00  1.84842196E+00  7.76566020E+00
  7    7    7      F    9   --   1.09105761E+02  9.72728823E+00  1.20647526E-01  7.71887113E+00
  8    8    8      F    9   --   8.88789744E+01  9.76096586E+00 -6.30404908E-02  7.78221142E+00
  9    9    9      F    9   --   1.00771307E+02  9.69014640E+00 -2.48565115E-01  7.72697554E+00
  10   10   10     F    9   --   8.48176654E+01  9.72946685E+00 -2.14391494E-01  7.76078371E+00
  11   11   11     F    9   --   8.17899629E+01  9.73721271E+00  1.01881127E-01  7.72722333E+00
  12   12   12     F    9   --   8.78371252E+01  9.80831418E+00 -6.50948019E+00  7.73694305E+00
  13   13   13     F    9   --   8.91198203E+01  9.75204874E+00 -9.13660304E-02  7.74704546E+00
  14   14   14     F    9   --   9.07313901E+01  9.68820087E+00 -1.45557190E-01  7.74183304E+00
  15   15   15     F    9   --   1.13977789E+02  9.73716596E+00 -6.16673197E-01  7.76934798E+00
  16   16   16     F    9   --   1.01079124E+02  9.69399169E+00 -9.79039818E-02  7.72780370E+00
  17   17   17     F    9   --   9.09066650E+01  9.74652489E+00  3.46230399E-01  7.75353586E+00
  18   18   18     F    9   --   8.94838513E+01  9.77227368E+00 -3.57838583E+00  7.76106127E+00
  19   19   19     F    9   --   1.09127882E+02  9.70597996E+00 -3.45822953E-01  7.71997449E+00
  20   20   20     F    9   --   8.52790114E+01  9.81693969E+00  2.28899614E+00  7.80362129E+00
  21   21   21     F    9   --   1.14192940E+02  9.73687861E+00 -1.16046494E+00  7.76919458E+00
  22   22   22     F    9   --   8.47570758E+01  9.71103172E+00  8.28174211E-02  7.76021029E+00
  23   23   23     F    9   --   9.06488952E+01  9.69841142E+00  1.96544267E-01  7.74120495E+00
  24   24   24     F    9   --   9.10589940E+01  9.69896067E+00  4.55288886E-01  7.75213280E+00
  25   25   25     Zr   40  --   1.09587815E+02  3.72692443E+01 -1.55086781E-01  1.03257306E+01
  26   26   26     Zr   40  --   6.21750483E+01  3.55960881E+01  2.24143334E+00  9.08355175E+00
  27   27   27     Zr   40  --   7.19326682E+01  3.63055759E+01  5.39179672E-01  9.28421743E+00
  28   28   28     Zr   40  --   7.82231316E+01  3.64529739E+01 -1.75230203E-01  9.43562891E+00
  29   29   29     Zr   40  --   9.31134961E+01  3.71445372E+01 -2.57390898E+00  9.84795757E+00
  30   30   30     Zr   40  --   1.09962914E+02  3.73213845E+01 -3.66729148E-01  1.03198815E+01
  31   31   31     Zr   40  --   6.21627596E+01  3.66917430E+01  4.01581076E+00  9.08352860E+00
  32   32   32     Zr   40  --   7.20667080E+01  3.58511582E+01  9.38979612E-01  9.28326303E+00
  33   33   33     Zr   40  --   7.83790478E+01  3.82717276E+01 -2.63988713E+00  9.43784595E+00
  34   34   34     Zr   40  --   9.31203086E+01  3.67637616E+01  7.58099678E-02  9.85040987E+00
  35   35   35     Po   84  --   2.97346006E+02  8.00130538E+01 -1.91266295E+00  1.87830382E+01
  36   36   36     Po   84  --   3.13037165E+02  8.15357687E+01 -2.06350407E+00  1.87445271E+01
  37   37   37     Po   84  --   2.99257174E+02  7.99093867E+01 -1.10722668E+00  1.86861729E+01
  38   38   38     Po   84  --   3.69046544E+02  8.02199252E+01  4.97873872E-01  1.88190819E+01
  39   39   39     Po   84  --   3.00341161E+02  8.33141113E+01  2.14646548E+00  1.87293314E+01
  40   40   40     Po   84  --   3.11064766E+02  7.85972841E+01  2.48504422E+00  1.87401347E+01
  41   41   41     Po   84  --   2.96436096E+02  7.89253778E+01  1.23026769E+00  1.86791427E+01
  42   42   42     Po   84  --   3.76521693E+02  8.09424591E+01  2.51275218E+00  1.88311834E+01
------------------------------------------------------------------------------------------------
  Sum                            5.65984390E+03  1.24506878E+03  6.34203801E-12  4.31999998E+02
```

critic2 took 11.7 s, reading the grids included, with 16 threads (AMD EPYC).

The basins hold 432.000 of the cell's 432 valence electrons, and fill 838.70 of its 838.70 Å³. An atom's charge is the valence count that the calculation gives it, less the electrons N in its basin. Its radius is that of a sphere of the basin's volume.

| Site | Atoms | Fractional position | Valence | N | Charge (e) | Volume (Å³) | Radius (Å) |
| --- | --- | --- | --- | --- | --- | --- | --- |
| Zr1 | 1 | 0.901 0.957 0.764 | 12 | 10.326 | +1.674 | 16.24 | 1.57 |
| Zr2 | 1 | 0.078 0.815 0.272 | 12 | 9.084 | +2.916 | 9.21 | 1.30 |
| Zr3 | 1 | 0.848 0.355 0.269 | 12 | 9.284 | +2.716 | 10.66 | 1.37 |
| Zr4 | 1 | 0.916 0.063 0.517 | 12 | 9.436 | +2.564 | 11.59 | 1.40 |
| Zr5 | 1 | 0.550 0.055 0.011 | 12 | 9.848 | +2.152 | 13.80 | 1.49 |
| Zr6 | 1 | 0.405 0.952 0.764 | 12 | 10.320 | +1.680 | 16.29 | 1.57 |
| Zr7 | 1 | 0.618 0.815 0.273 | 12 | 9.084 | +2.916 | 9.21 | 1.30 |
| Zr8 | 1 | 0.309 0.355 0.270 | 12 | 9.283 | +2.717 | 10.68 | 1.37 |
| Zr9 | 1 | 0.409 0.063 0.517 | 12 | 9.438 | +2.562 | 11.61 | 1.40 |
| Zr10 | 1 | 0.037 0.055 0.010 | 12 | 9.850 | +2.150 | 13.80 | 1.49 |
| Po1 | 1 | 0.128 0.350 0.081 | 18 | 18.783 | -0.783 | 44.06 | 2.19 |
| Po2 | 1 | 0.001 0.238 0.819 | 18 | 18.744 | -0.744 | 46.39 | 2.23 |
| Po3 | 1 | 0.736 0.738 0.881 | 18 | 18.686 | -0.686 | 44.35 | 2.20 |
| Po4 | 1 | 0.275 0.787 0.618 | 18 | 18.819 | -0.819 | 54.69 | 2.35 |
| Po5 | 1 | 0.635 0.349 0.057 | 18 | 18.729 | -0.729 | 44.51 | 2.20 |
| Po6 | 1 | 0.497 0.239 0.821 | 18 | 18.740 | -0.740 | 46.10 | 2.22 |
| Po7 | 1 | 0.228 0.740 0.882 | 18 | 18.679 | -0.679 | 43.93 | 2.19 |
| Po8 | 1 | 0.778 0.784 0.611 | 18 | 18.831 | -0.831 | 55.79 | 2.37 |
| F1 | 1 | 0.706 0.594 0.192 | 7 | 7.748 | -0.748 | 13.21 | 1.47 |
| F2 | 1 | 0.151 0.195 0.296 | 7 | 7.766 | -0.766 | 12.46 | 1.44 |
| F3 | 1 | 0.106 0.174 0.519 | 7 | 7.748 | -0.748 | 15.90 | 1.56 |
| F4 | 1 | 0.619 0.157 0.501 | 7 | 7.754 | -0.754 | 16.30 | 1.57 |
| F5 | 1 | 0.067 0.910 0.407 | 7 | 7.754 | -0.754 | 13.49 | 1.48 |
| F6 | 1 | 0.999 0.503 0.291 | 7 | 7.766 | -0.766 | 11.99 | 1.42 |
| F7 | 1 | 0.667 0.588 0.355 | 7 | 7.719 | -0.719 | 16.17 | 1.57 |
| F8 | 1 | 0.848 0.936 0.026 | 7 | 7.782 | -0.782 | 13.17 | 1.47 |
| F9 | 1 | 0.846 0.264 0.411 | 7 | 7.727 | -0.727 | 14.93 | 1.53 |
| F10 | 1 | 0.902 0.091 0.262 | 7 | 7.761 | -0.761 | 12.57 | 1.44 |
| F11 | 1 | 0.871 0.807 0.195 | 7 | 7.727 | -0.727 | 12.12 | 1.42 |
| F12 | 1 | 0.341 0.828 0.272 | 7 | 7.737 | -0.737 | 13.02 | 1.46 |
| F13 | 1 | 0.251 0.594 0.192 | 7 | 7.747 | -0.747 | 13.21 | 1.47 |
| F14 | 1 | 0.541 0.910 0.136 | 7 | 7.742 | -0.742 | 13.44 | 1.48 |
| F15 | 1 | 0.338 0.162 0.642 | 7 | 7.769 | -0.769 | 16.89 | 1.59 |
| F16 | 1 | 0.330 0.264 0.411 | 7 | 7.728 | -0.728 | 14.98 | 1.53 |
| F17 | 1 | 0.468 0.910 0.407 | 7 | 7.753 | -0.753 | 13.47 | 1.48 |
| F18 | 1 | 0.566 0.369 0.290 | 7 | 7.761 | -0.761 | 13.26 | 1.47 |
| F19 | 1 | 0.214 0.588 0.355 | 7 | 7.720 | -0.720 | 16.17 | 1.57 |
| F20 | 1 | 0.336 0.978 0.996 | 7 | 7.804 | -0.804 | 12.64 | 1.44 |
| F21 | 1 | 0.823 0.165 0.642 | 7 | 7.769 | -0.769 | 16.92 | 1.59 |
| F22 | 1 | 0.522 0.092 0.262 | 7 | 7.760 | -0.760 | 12.56 | 1.44 |
| F23 | 1 | 0.127 0.910 0.136 | 7 | 7.741 | -0.741 | 13.43 | 1.47 |
| F24 | 1 | 0.819 0.832 0.355 | 7 | 7.752 | -0.752 | 13.49 | 1.48 |

For an error bar the charges were found again in r²SCAN with lighter settings: 500 eV, a 2×2×1 mesh, a grid of 96×100×180 points and no rVV10.

```
* Integrated atomic properties
# Integrable properties 1 to 4
# Id   cp   ncp   Name  Z   mult     Volume            Pop             Lap          electrons
  1    1    1      F    9   --   8.87562884E+01  9.64269167E+00 -2.39740122E-01  7.74789086E+00
  2    2    2      F    9   --   8.40760822E+01  9.69708605E+00 -1.20089720E+00  7.76669997E+00
  3    3    3      F    9   --   1.06961695E+02  9.62918039E+00 -1.12636743E+01  7.74843470E+00
  4    4    4      F    9   --   1.10216452E+02  9.72935607E+00  6.58789729E-01  7.75467384E+00
  5    5    5      F    9   --   9.13423750E+01  9.73166328E+00 -1.47630941E+00  7.75610604E+00
  6    6    6      F    9   --   8.04734080E+01  9.74736416E+00 -3.61831992E+00  7.76636258E+00
  7    7    7      F    9   --   1.08882764E+02  1.00729819E+01 -6.68840486E-01  7.71983224E+00
  8    8    8      F    9   --   8.88016774E+01  9.72690479E+00 -6.77764793E+00  7.78013227E+00
  9    9    9      F    9   --   1.01218856E+02  9.69361712E+00 -3.97594536E-01  7.72942906E+00
  10   10   10     F    9   --   8.46677465E+01  9.77413832E+00 -1.30650645E+00  7.76039990E+00
  11   11   11     F    9   --   8.18524731E+01  9.68439573E+00  1.26719731E-01  7.72932080E+00
  12   12   12     F    9   --   8.76140555E+01  9.80068928E+00  1.50688947E-01  7.73602242E+00
  13   13   13     F    9   --   8.88410680E+01  9.63327855E+00 -3.82584123E-02  7.74679761E+00
  14   14   14     F    9   --   9.10731785E+01  9.74116935E+00  3.68129347E-01  7.74493582E+00
  15   15   15     F    9   --   1.13913353E+02  9.66707974E+00 -2.50561232E+00  7.76868946E+00
  16   16   16     F    9   --   1.01460987E+02  9.74135275E+00 -2.36920912E-01  7.73041573E+00
  17   17   17     F    9   --   9.12077195E+01  9.96073496E+00  7.76244302E-01  7.75554759E+00
  18   18   18     F    9   --   8.94254209E+01  9.76751599E+00  6.52165442E+00  7.76104177E+00
  19   19   19     F    9   --   1.08726305E+02  9.71459984E+00  4.03264439E-02  7.72120525E+00
  20   20   20     F    9   --   8.51861012E+01  9.89209688E+00  5.83429519E+00  7.80224273E+00
  21   21   21     F    9   --   1.14430339E+02  9.65171749E+00 -3.86693224E+00  7.76902187E+00
  22   22   22     F    9   --   8.46352761E+01  9.83427615E+00  1.41975670E-01  7.76029322E+00
  23   23   23     F    9   --   9.10113309E+01  9.69964578E+00 -5.30374191E-01  7.74462887E+00
  24   24   24     F    9   --   9.13295233E+01  9.83619798E+00 -3.44155971E-01  7.75518418E+00
  25   25   25     Zr   40  --   1.10103110E+02  3.65913687E+01  1.83735912E-01  1.03344116E+01
  26   26   26     Zr   40  --   6.21289734E+01  3.55569673E+01 -6.24226622E-01  9.07757247E+00
  27   27   27     Zr   40  --   7.19691203E+01  3.54982793E+01  1.57584141E+00  9.28242154E+00
  28   28   28     Zr   40  --   7.86727029E+01  4.08860642E+01  1.19776302E+01  9.44032121E+00
  29   29   29     Zr   40  --   9.35890333E+01  3.63281806E+01 -6.62178564E+00  9.85437508E+00
  30   30   30     Zr   40  --   1.10576344E+02  3.68744600E+01  4.27955568E-02  1.03294451E+01
  31   31   31     Zr   40  --   6.21260332E+01  3.55400696E+01  1.14204091E+00  9.07785656E+00
  32   32   32     Zr   40  --   7.21536321E+01  3.55072653E+01 -3.25182385E+00  9.28180628E+00
  33   33   33     Zr   40  --   7.88480266E+01  3.59154547E+01  1.51616152E+00  9.44239727E+00
  34   34   34     Zr   40  --   9.35507627E+01  3.62426611E+01  5.66829850E+00  9.85692760E+00
  35   35   35     Po   84  --   2.97021832E+02  8.16378790E+01  1.06861423E+01  1.87782199E+01
  36   36   36     Po   84  --   3.13023229E+02  8.07950869E+01  4.42703832E-01  1.87384018E+01
  37   37   37     Po   84  --   2.98407588E+02  7.75076373E+01  1.80794672E+01  1.86780077E+01
  38   38   38     Po   84  --   3.67409396E+02  7.94769738E+01  6.43466024E+00  1.88128754E+01
  39   39   39     Po   84  --   3.00465554E+02  1.01803826E+02 -9.48325456E+00  1.87274960E+01
  40   40   40     Po   84  --   3.11100202E+02  8.15385594E+01  9.98167800E-01  1.87350683E+01
  41   41   41     Po   84  --   2.95448696E+02  9.39575712E+01 -1.70134834E+01  1.86701685E+01
  42   42   42     Po   84  --   3.75435163E+02  8.23860638E+01 -3.65569195E+00  1.88248558E+01
  43    --   --    ??   --  --   4.67883860E-01  1.05760376E-03  4.89685868E-01  1.05780004E-03
  44    --   --    ??   --  --   2.78409009E-01  5.75061465E-04  1.45258068E+00  5.75263586E-04
  45    --   --    ??   --  --   8.63208896E-02  5.90123066E-05 -8.44869510E-02  5.85862815E-05
  46    --   --    ??   --  --   5.08797670E-01  2.36737640E-04 -1.06307197E-01  2.35099302E-04
  47    --   --    ??   --  --   3.68611874E-01  1.37384703E-04  4.10887277E-03  1.35935531E-04
------------------------------------------------------------------------------------------------
  Sum                            5.65984390E+03  1.27811617E+03 -2.84281912E-11  4.32000000E+02
```

critic2 took 4.3 s, reading the grids included, with 16 threads (AMD EPYC).

Then they were found with those settings in the hybrid HSE06.

```
       N       E                     dE             d eps       ncg     rms          rms(c)
DAV:   1    -0.345540166831E+03   -0.34554E+03   -0.15526E+01  2900   0.129E+01    0.340E+00
DAV:   2    -0.345718901010E+03   -0.17873E+00   -0.10077E+00  3696   0.525E+00    0.283E+00
DAV:   3    -0.345727495678E+03   -0.85947E-02   -0.89958E-02  3428   0.179E+00    0.226E+00
DAV:   4    -0.345740667105E+03   -0.13171E-01   -0.38007E-02  2736   0.762E-01    0.179E+00
DAV:   5    -0.345751925629E+03   -0.11259E-01   -0.14190E-02  2604   0.435E-01    0.140E+00
DAV:   6    -0.345759674154E+03   -0.77485E-02   -0.47291E-03  1696   0.326E-01    0.110E+00
DAV:   7    -0.345765114482E+03   -0.54403E-02   -0.39483E-03  1664   0.278E-01    0.866E-01
DAV:   8    -0.345769351828E+03   -0.42373E-02   -0.29189E-03  1512   0.287E-01    0.685E-01
DAV:   9    -0.345771977958E+03   -0.26261E-02   -0.20678E-03  1476   0.254E-01    0.541E-01
DAV:  10    -0.345773917122E+03   -0.19392E-02   -0.18837E-03  1456   0.257E-01    0.434E-01
DAV:  11    -0.345775081131E+03   -0.11640E-02   -0.13398E-03  1396   0.227E-01    0.342E-01
DAV:  12    -0.345775886330E+03   -0.80520E-03   -0.99581E-04  1348   0.217E-01    0.268E-01
DAV:  13    -0.345776417163E+03   -0.53083E-03   -0.10352E-03  1328   0.198E-01    0.215E-01
DAV:  14    -0.345776801975E+03   -0.38481E-03   -0.69985E-04  1276   0.181E-01
   1 F= -.34577680E+03 E0= -.34577680E+03  d E =-.612180E-65
```

```
* Integrated atomic properties
# Integrable properties 1 to 4
# Id   cp   ncp   Name  Z   mult     Volume            Pop             Lap          electrons
  1    1    1      F    9   --   8.89435317E+01  9.65745675E+00 -2.46228420E-01  7.76250515E+00
  2    2    2      F    9   --   8.42225921E+01  9.71190063E+00 -1.24809150E+00  7.78131948E+00
  3    3    3      F    9   --   1.07225130E+02  9.64397217E+00 -1.14351160E+01  7.76329915E+00
  4    4    4      F    9   --   1.10539126E+02  9.74441696E+00  7.81495245E-01  7.76987307E+00
  5    5    5      F    9   --   9.13644386E+01  9.74449160E+00 -1.46014666E+00  7.76894386E+00
  6    6    6      F    9   --   8.05416601E+01  9.76086104E+00 -3.42298455E+00  7.77970370E+00
  7    7    7      F    9   --   1.09156792E+02  1.00876320E+01 -6.46462231E-01  7.73480227E+00
  8    8    8      F    9   --   8.89205516E+01  9.74408345E+00 -7.21290799E+00  7.79682986E+00
  9    9    9      F    9   --   1.01324556E+02  9.70654331E+00 -4.09375657E-01  7.74251955E+00
  10   10   10     F    9   --   8.47022584E+01  9.78656101E+00 -1.32929848E+00  7.77273007E+00
  11   11   11     F    9   --   8.19699203E+01  9.69756021E+00  1.14005967E-01  7.74249199E+00
  12   12   12     F    9   --   8.76897025E+01  9.81252054E+00 -3.54126437E-01  7.74801651E+00
  13   13   13     F    9   --   8.90205252E+01  9.64798609E+00 -7.53117320E-02  7.76135579E+00
  14   14   14     F    9   --   9.11037232E+01  9.75408954E+00  4.76000229E-01  7.75770944E+00
  15   15   15     F    9   --   1.14251562E+02  9.68400623E+00 -2.89998424E+00  7.78545433E+00
  16   16   16     F    9   --   1.01548431E+02  9.75422078E+00 -2.30958688E-01  7.74346429E+00
  17   17   17     F    9   --   9.12192117E+01  9.97350023E+00  7.66018659E-01  7.76841167E+00
  18   18   18     F    9   --   8.94745395E+01  9.78067111E+00  6.10285538E+00  7.77410705E+00
  19   19   19     F    9   --   1.09090538E+02  9.72941380E+00 -1.07452942E-01  7.73619637E+00
  20   20   20     F    9   --   8.52191782E+01  9.90972845E+00  5.88996552E+00  7.81933062E+00
  21   21   21     F    9   --   1.14767884E+02  9.66839507E+00 -4.31605815E+00  7.78555017E+00
  22   22   22     F    9   --   8.46679310E+01  9.84668977E+00  8.96454338E-02  7.77263565E+00
  23   23   23     F    9   --   9.10545637E+01  9.71265214E+00 -4.72772775E-01  7.75747041E+00
  24   24   24     F    9   --   9.14471217E+01  9.84943919E+00 -3.56250735E-01  7.76858193E+00
  25   25   25     Zr   40  --   1.09882994E+02  3.65586447E+01  2.83528102E-01  1.03020376E+01
  26   26   26     Zr   40  --   6.15693119E+01  3.55040099E+01 -5.52482118E-01  9.02493050E+00
  27   27   27     Zr   40  --   7.12841902E+01  3.54406545E+01  2.07002539E+00  9.22533787E+00
  28   28   28     Zr   40  --   7.78860764E+01  4.08348169E+01  1.22103637E+01  9.38906966E+00
  29   29   29     Zr   40  --   9.31002975E+01  3.62820204E+01 -6.84783925E+00  9.80832176E+00
  30   30   30     Zr   40  --   1.10307036E+02  3.68414419E+01  1.95757783E-01  1.02962866E+01
  31   31   31     Zr   40  --   6.15649792E+01  3.54870277E+01  1.33402750E+00  9.02517345E+00
  32   32   32     Zr   40  --   7.14725817E+01  3.54498074E+01 -3.15039151E+00  9.22484938E+00
  33   33   33     Zr   40  --   7.80559612E+01  3.58639383E+01  1.41899766E+00  9.39113210E+00
  34   34   34     Zr   40  --   9.30580494E+01  3.61963296E+01  6.01936738E+00  9.81076703E+00
  35   35   35     Po   84  --   2.97578676E+02  8.16597382E+01  9.60811259E+00  1.87998352E+01
  36   36   36     Po   84  --   3.12925586E+02  8.08100391E+01  9.85111469E-01  1.87528846E+01
  37   37   37     Po   84  --   2.98678924E+02  7.75260098E+01  1.71535087E+01  1.86957259E+01
  38   38   38     Po   84  --   3.67745634E+02  7.94907091E+01  6.23272710E+00  1.88273492E+01
  39   39   39     Po   84  --   3.01260728E+02  1.01831520E+02 -7.96657772E+00  1.87546947E+01
  40   40   40     Po   84  --   3.10984082E+02  8.15537520E+01  1.13576021E+00  1.87497707E+01
  41   41   41     Po   84  --   2.95736170E+02  9.39759217E+01 -1.61784661E+01  1.86879492E+01
  42   42   42     Po   84  --   3.75554908E+02  8.23988771E+01 -3.69315998E+00  1.88385972E+01
  43    --   --    ??   --  --   4.61483097E-01  9.90048976E-04  4.76038874E-01  9.92793001E-04
  44    --   --    ??   --  --   2.79670290E-01  5.53603788E-04  1.46299865E+00  5.55405397E-04
  45    --   --    ??   --  --   1.18499384E-01  7.82700529E-05 -7.80563268E-02  7.89358319E-05
  46    --   --    ??   --  --   5.00482337E-01  2.20890640E-04 -1.23143912E-01  2.23589528E-04
  47    --   --    ??   --  --   3.72108226E-01  1.31855749E-04  7.33255404E-03  1.33881131E-04
------------------------------------------------------------------------------------------------
  Sum                            5.65984390E+03  1.27811602E+03 -4.45754995E-11  4.32000000E+02
```

The error bar is the root of the sum of the squares of the two changes in each element's mean. It covers the settings and the choice between these two functionals, and not the choice of how to divide space.

| Element | First run (e) | Lighter settings (e) | HSE06 (e) | ± |
| --- | --- | --- | --- | --- |
| Zr | +2.405 | +2.402 | +2.450 | 0.048 |
| Po | -0.752 | -0.746 | -0.763 | 0.019 |
| F | -0.751 | -0.752 | -0.766 | 0.014 |

Hirshfeld's rule divides space otherwise. It shares the density at each point among the atoms in proportion to their free, neutral densities, and usually gives smaller charges. Here it was applied to the smooth valence density of the first run.

```
* Integrated atomic properties
# Integrable properties 1 to 4
# Id   cp   ncp   Name  Z   mult     Volume            Pop             Lap          electrons
  1    1    1      F    9   --   6.14044674E+01  9.18146549E+00 -2.37212220E+00  7.20091963E+00
  2    2    2      F    9   --   5.81787234E+01  9.34717637E+00 -2.36443617E+00  7.21865736E+00
  3    3    3      F    9   --   6.67457311E+01  9.28167189E+00 -2.42223527E+00  7.18947215E+00
  4    4    4      F    9   --   6.60380213E+01  9.19350528E+00 -2.43463907E+00  7.18962815E+00
  5    5    5      F    9   --   6.02811190E+01  9.18662950E+00 -2.41887278E+00  7.19653862E+00
  6    6    6      F    9   --   5.41379667E+01  9.18833340E+00 -2.54304696E+00  7.18565935E+00
  7    7    7      F    9   --   7.21264430E+01  9.22349189E+00 -2.17192396E+00  7.21479682E+00
  8    8    8      F    9   --   5.89022041E+01  9.16716848E+00 -2.54091635E+00  7.18797208E+00
  9    9    9      F    9   --   6.37098674E+01  9.16161957E+00 -2.32765573E+00  7.19807991E+00
  10   10   10     F    9   --   5.71175313E+01  9.16731199E+00 -2.44791888E+00  7.19827125E+00
  11   11   11     F    9   --   5.76962630E+01  9.20185226E+00 -2.34148530E+00  7.19150107E+00
  12   12   12     F    9   --   5.88219856E+01  9.26205898E+00 -2.41604371E+00  7.19022617E+00
  13   13   13     F    9   --   6.14549684E+01  9.20633905E+00 -2.37573875E+00  7.20097241E+00
  14   14   14     F    9   --   6.01830281E+01  9.14509535E+00 -2.37232285E+00  7.19832766E+00
  15   15   15     F    9   --   7.00883354E+01  9.16827101E+00 -2.41853475E+00  7.20003075E+00
  16   16   16     F    9   --   6.37926437E+01  9.16507616E+00 -2.32590643E+00  7.19852470E+00
  17   17   17     F    9   --   6.02962186E+01  9.19027654E+00 -2.42016698E+00  7.19687126E+00
  18   18   18     F    9   --   5.98379680E+01  9.21655509E+00 -2.41039848E+00  7.20498796E+00
  19   19   19     F    9   --   7.20787769E+01  9.20108842E+00 -2.17250979E+00  7.21480598E+00
  20   20   20     F    9   --   5.65398581E+01  9.21190612E+00 -2.63531914E+00  7.19811017E+00
  21   21   21     F    9   --   7.03620902E+01  9.16744358E+00 -2.42190963E+00  7.19934431E+00
  22   22   22     F    9   --   5.71408424E+01  9.14933034E+00 -2.44429154E+00  7.19815220E+00
  23   23   23     F    9   --   6.02036969E+01  9.15589256E+00 -2.37566327E+00  7.19829107E+00
  24   24   24     F    9   --   6.12470339E+01  9.15708447E+00 -2.33390547E+00  7.21004182E+00
  25   25   25     Zr   40  --   1.98264953E+02  3.87528293E+01  2.36180523E+00  1.17913280E+01
  26   26   26     Zr   40  --   1.77248730E+02  3.77487998E+01  9.28965389E+00  1.12374767E+01
  27   27   27     Zr   40  --   1.83885271E+02  3.83495120E+01  7.92666852E+00  1.13262362E+01
  28   28   28     Zr   40  --   2.27566019E+02  3.83699468E+01  6.79522025E+00  1.13485946E+01
  29   29   29     Zr   40  --   1.93810622E+02  3.88882165E+01  4.57886843E+00  1.15804231E+01
  30   30   30     Zr   40  --   1.98875688E+02  3.88001984E+01  2.41992740E+00  1.17808751E+01
  31   31   31     Zr   40  --   1.77302658E+02  3.88445360E+01  9.28539029E+00  1.12375364E+01
  32   32   32     Zr   40  --   1.84079577E+02  3.78943415E+01  7.93051879E+00  1.13245624E+01
  33   33   33     Zr   40  --   2.28013733E+02  4.01879059E+01  6.79159093E+00  1.13499882E+01
  34   34   34     Zr   40  --   1.93616985E+02  3.85065823E+01  4.57101551E+00  1.15819278E+01
  35   35   35     Po   84  --   2.52447507E+02  7.93229931E+01 -4.18673459E-01  1.81018455E+01
  36   36   36     Po   84  --   2.75399837E+02  8.08628620E+01 -5.93326358E-01  1.80815773E+01
  37   37   37     Po   84  --   2.62885588E+02  7.92908777E+01 -5.63439132E-01  1.80774603E+01
  38   38   38     Po   84  --   3.10641588E+02  7.94540131E+01 -6.60648026E-01  1.80633336E+01
  39   39   39     Po   84  --   2.58005484E+02  8.26839878E+01 -4.12329460E-01  1.81074793E+01
  40   40   40     Po   84  --   2.74507781E+02  7.79289419E+01 -5.70875765E-01  1.80817708E+01
  41   41   41     Po   84  --   2.61279096E+02  7.83128726E+01 -5.55325881E-01  1.80764680E+01
  42   42   42     Po   84  --   3.13626998E+02  8.01727148E+01 -6.68077694E-01  1.80709313E+01
------------------------------------------------------------------------------------------------
  Sum                            5.65984390E+03  1.24506878E+03 -6.79442058E-11  4.31999998E+02
```

critic2 took 15.6 s, reading the grids included, with 16 threads (AMD EPYC).

| Element | Valence | Mean N | Hirshfeld charge (e) | Bader charge (e) |
| --- | --- | --- | --- | --- |
| Zr | 12 | 11.456 | +0.544 | +2.405 |
| Po | 18 | 18.083 | -0.083 | -0.752 |
| F | 7 | 7.199 | -0.199 | -0.751 |

The nominal charges are oxidation states that were assumed with the composition, and not calculated, so they need not be this structure's. Against them the mean Bader charges are Zr +2.40 for +4 (60%), Po -0.75 for -2 (38%) and F -0.75 for -1 (75%).

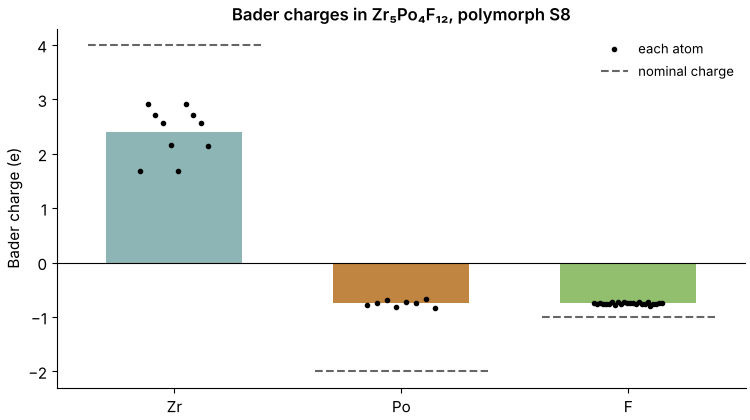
The Bader charge of each atom (dots) and each element's mean (bars), with the assumed nominal charges (dashed).

Neighbours are pairs with no third atom in the sphere that they span, and within 1.2 times either atom's nearest distance, with each distance scaled by the two covalent radii. A contact with under a fifth of the density of the densest one between the same elements is left out, as is one whose line dips twice. Along each pair's straight line the density of all electrons was interpolated, and its least value found. That lies close to the bond critical point of an unbent bond. It is low where closed shells touch, and higher where electrons are shared. Its place divides the distance into two radii.

| Pair | Distance (Å) | In the cell | Least density (e/Å³) | First radius (Å) | Second radius (Å) |
| --- | --- | --- | --- | --- | --- |
| Zr9–F15 | 1.993 | 1 | 0.757 | 1.06 | 0.94 |
| Zr4–F21 | 1.997 | 1 | 0.749 | 1.06 | 0.94 |
| Zr4–F5 | 2.044 | 1 | 0.640 | 1.08 | 0.96 |
| Zr9–F17 | 2.045 | 1 | 0.637 | 1.08 | 0.96 |
| Zr2–F19 | 2.056 | 1 | 0.652 | 1.07 | 0.99 |
| Zr7–F7 | 2.056 | 1 | 0.654 | 1.07 | 0.99 |
| Zr5–F20 | 2.081 | 1 | 0.584 | 1.10 | 0.98 |
| Zr4–F3 | 2.083 | 1 | 0.589 | 1.10 | 0.98 |
| Zr10–F20 | 2.083 | 1 | 0.581 | 1.10 | 0.98 |
| Zr2–F12 | 2.086 | 1 | 0.568 | 1.11 | 0.98 |
| Zr9–F3 | 2.086 | 1 | 0.585 | 1.11 | 0.98 |
| Zr5–F8 | 2.087 | 1 | 0.578 | 1.11 | 0.98 |
| Zr7–F12 | 2.087 | 1 | 0.567 | 1.11 | 0.98 |
| Zr5–F14 | 2.088 | 1 | 0.575 | 1.11 | 0.98 |
| Zr9–F4 | 2.089 | 1 | 0.578 | 1.11 | 0.98 |
| Zr4–F4 | 2.090 | 1 | 0.577 | 1.11 | 0.98 |
| Zr10–F23 | 2.090 | 1 | 0.573 | 1.11 | 0.98 |
| Zr4–F9 | 2.091 | 1 | 0.569 | 1.11 | 0.98 |
| Zr10–F8 | 2.091 | 1 | 0.572 | 1.11 | 0.98 |
| Zr8–F22 | 2.094 | 1 | 0.562 | 1.11 | 0.98 |
| Zr9–F16 | 2.094 | 1 | 0.564 | 1.11 | 0.98 |
| Zr3–F10 | 2.095 | 1 | 0.561 | 1.11 | 0.98 |
| Zr3–F1 | 2.098 | 1 | 0.579 | 1.09 | 1.01 |
| Zr8–F13 | 2.099 | 1 | 0.577 | 1.09 | 1.01 |
| Zr2–F11 | 2.100 | 1 | 0.571 | 1.09 | 1.01 |
| Zr7–F11 | 2.101 | 1 | 0.569 | 1.09 | 1.01 |
| Zr8–F16 | 2.103 | 1 | 0.549 | 1.11 | 0.99 |
| Zr3–F9 | 2.104 | 1 | 0.547 | 1.12 | 0.99 |
| Zr2–F23 | 2.106 | 1 | 0.551 | 1.10 | 1.01 |
| Zr7–F14 | 2.106 | 1 | 0.551 | 1.10 | 1.01 |
| Zr8–F18 | 2.107 | 1 | 0.540 | 1.10 | 1.01 |
| Zr3–F18 | 2.109 | 1 | 0.537 | 1.10 | 1.01 |
| Zr2–F10 | 2.115 | 1 | 0.532 | 1.12 | 0.99 |
| Zr2–F13 | 2.116 | 1 | 0.549 | 1.10 | 1.02 |
| Zr7–F1 | 2.116 | 1 | 0.548 | 1.10 | 1.02 |
| Zr7–F22 | 2.116 | 1 | 0.530 | 1.12 | 0.99 |
| Zr8–F6 | 2.133 | 1 | 0.521 | 1.11 | 1.02 |
| Zr3–F6 | 2.135 | 1 | 0.519 | 1.11 | 1.02 |
| Zr7–F24 | 2.144 | 1 | 0.512 | 1.11 | 1.03 |
| Zr2–F24 | 2.145 | 1 | 0.511 | 1.12 | 1.03 |
| Zr7–F17 | 2.167 | 1 | 0.460 | 1.13 | 1.04 |
| Zr3–F2 | 2.169 | 1 | 0.484 | 1.13 | 1.04 |
| Zr2–F5 | 2.170 | 1 | 0.457 | 1.13 | 1.04 |
| Zr8–F2 | 2.171 | 1 | 0.481 | 1.13 | 1.04 |
| Zr8–F19 | 2.239 | 1 | 0.400 | 1.16 | 1.07 |
| Zr3–F7 | 2.241 | 1 | 0.397 | 1.17 | 1.08 |
| Zr1–F21 | 2.282 | 1 | 0.346 | 1.19 | 1.10 |
| Zr6–F15 | 2.299 | 1 | 0.331 | 1.20 | 1.10 |
| Zr1–Po3 | 2.974 | 1 | 0.336 | 1.37 | 1.61 |
| Zr6–Po3 | 2.986 | 1 | 0.333 | 1.37 | 1.61 |
| Zr1–Po7 | 2.989 | 1 | 0.328 | 1.37 | 1.61 |
| Zr5–Po6 | 2.991 | 1 | 0.316 | 1.35 | 1.65 |
| Zr6–Po7 | 2.996 | 1 | 0.329 | 1.38 | 1.62 |
| Zr10–Po2 | 3.003 | 1 | 0.309 | 1.35 | 1.65 |
| Zr5–Po5 | 3.012 | 1 | 0.314 | 1.39 | 1.63 |
| Zr10–Po5 | 3.017 | 1 | 0.311 | 1.39 | 1.63 |
| Zr1–Po6 | 3.021 | 1 | 0.300 | 1.39 | 1.63 |
| Zr6–Po2 | 3.028 | 1 | 0.303 | 1.39 | 1.64 |
| Zr1–Po2 | 3.032 | 1 | 0.296 | 1.39 | 1.64 |
| Zr6–Po6 | 3.050 | 1 | 0.291 | 1.40 | 1.65 |
| Zr10–Po7 | 3.095 | 1 | 0.274 | 1.42 | 1.67 |
| Zr9–Po4 | 3.122 | 1 | 0.261 | 1.40 | 1.72 |
| Zr9–Po8 | 3.122 | 1 | 0.264 | 1.40 | 1.72 |
| Zr4–Po4 | 3.123 | 1 | 0.259 | 1.41 | 1.72 |
| Zr4–Po8 | 3.126 | 1 | 0.262 | 1.41 | 1.72 |
| Zr5–Po3 | 3.133 | 1 | 0.256 | 1.41 | 1.72 |
| Zr6–Po4 | 3.157 | 1 | 0.227 | 1.42 | 1.74 |
| Zr1–Po4 | 3.186 | 1 | 0.216 | 1.43 | 1.75 |
| Zr5–Po1 | 3.196 | 1 | 0.218 | 1.44 | 1.76 |
| Zr10–Po1 | 3.199 | 1 | 0.217 | 1.44 | 1.76 |
| Zr3–Po1 | 3.239 | 1 | 0.212 | 1.46 | 1.78 |
| Zr8–Po1 | 3.240 | 1 | 0.212 | 1.46 | 1.78 |
| Zr1–Po8 | 3.241 | 1 | 0.195 | 1.46 | 1.78 |
| Zr6–Po8 | 3.248 | 1 | 0.193 | 1.46 | 1.79 |
| Zr1–Zr6 | 3.848 | 1 | 0.094 | 1.96 | 1.89 |
| Zr1–Zr6 | 3.876 | 1 | 0.094 | 1.94 | 1.94 |

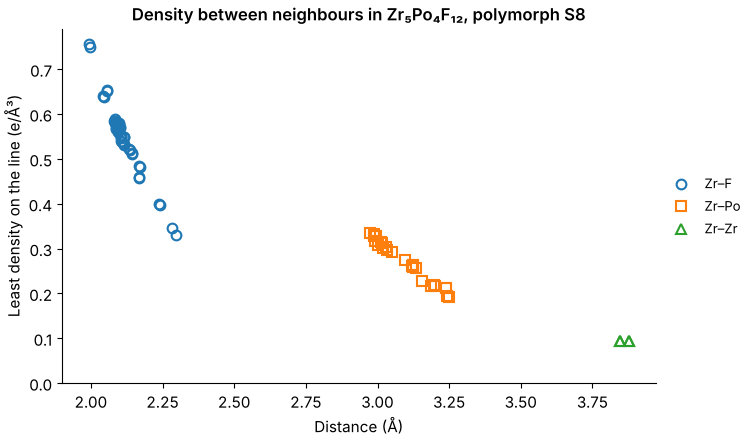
The least electron density on the straight line between each pair of neighbours, against their distance.

This is the density in e/Å³ along the densest contact of each pair of elements, against the share of the way from the first atom to the second.

| Share | Zr–F, 1.99 Å | Zr–Po, 2.97 Å | Zr–Zr, 3.85 Å |
| --- | --- | --- | --- |
| 0.15 | 43.7 | 7.61 | 4.05 |
| 0.20 | 11.3 | 3.98 | 1.66 |
| 0.25 | 5.76 | 2.11 | 0.575 |
| 0.30 | 3.87 | 1.05 | 0.225 |
| 0.35 | 2.52 | 0.569 | 0.127 |
| 0.40 | 1.58 | 0.388 | 0.101 |
| 0.45 | 1.03 | 0.337 | 0.095 |
| 0.50 | 0.789 | 0.349 | 0.0938 |
| 0.55 | 0.778 | 0.405 | 0.0945 |
| 0.60 | 0.979 | 0.516 | 0.1 |
| 0.65 | 1.44 | 0.732 | 0.125 |
| 0.70 | 2.28 | 1.24 | 0.221 |
| 0.75 | 3.73 | 2.73 | 0.567 |
| 0.80 | 6.11 | 7.54 | 1.65 |
| 0.85 | 9.52 | 20.6 | 4.04 |

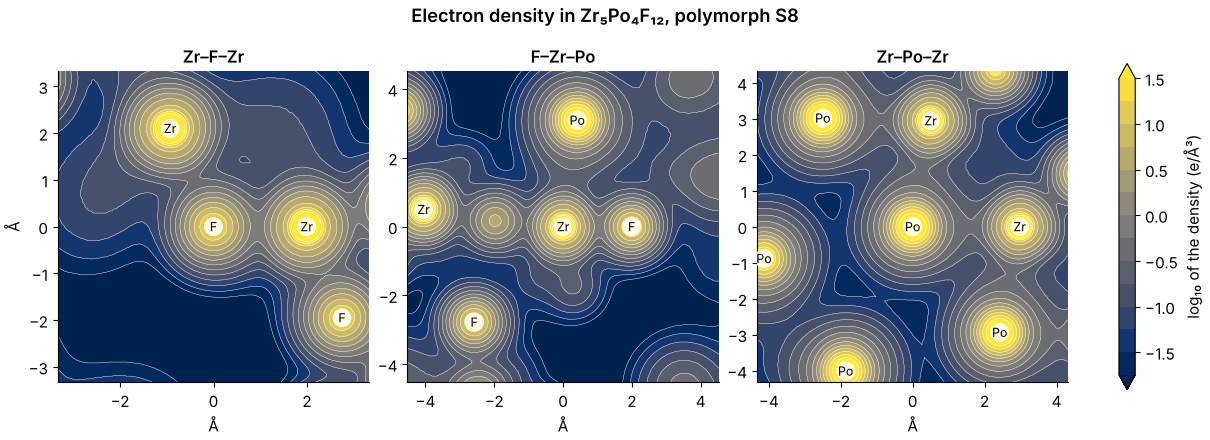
The density of all electrons in planes through Zr–F–Zr, F–Zr–Po and Zr–Po–Zr, with contours a quarter of a decade apart. Atoms within 0.35 Å of a plane are labelled.

The electron localisation function, ELF, is near 1 where electrons pair, 0.5 in a uniform gas, and near 0 between closed shells. It was found from the smooth valence orbitals on a grid of 48×54×90 points, so it is only qualitative near a nucleus, and means nothing inside the cores. These are its values along the same lines.

| Share | Zr–F | Zr–Po | Zr–Zr |
| --- | --- | --- | --- |
| 0.25 | 0.87 | 0.82 | 0.32 |
| 0.30 | 0.87 | 0.64 | 0.08 |
| 0.35 | 0.82 | 0.41 | 0.05 |
| 0.40 | 0.65 | 0.34 | 0.09 |
| 0.45 | 0.37 | 0.46 | 0.15 |
| 0.50 | 0.20 | 0.63 | 0.19 |
| 0.55 | 0.24 | 0.67 | 0.15 |
| 0.60 | 0.45 | 0.58 | 0.09 |
| 0.65 | 0.70 | 0.54 | 0.04 |
| 0.70 | 0.81 | 0.52 | 0.07 |
| 0.75 | 0.82 | 0.37 | 0.32 |

| Pair | Mean ELF where the density is least |
| --- | --- |
| Zr–F | 0.15 |
| Zr–Po | 0.45 |
| Zr–Zr | 0.18 |

Its maxima above 0.6 that lie over 0.45 Å from every nucleus mark bonding pairs, lone pairs, or the closed outer shell of an anion or a cation. One this close to a heavy atom can lie inside its core. In a void with almost no density the function is unreliable. Those over 0.5 Å beyond the nearest atom's covalent radius aren't listed. This is the highest beside each site.

| Nearest site | ELF | Fractional position | Distance (Å) | Next nearest | Its distance (Å) |
| --- | --- | --- | --- | --- | --- |
| Zr6 | 0.89 | 0.438 0.000 0.744 | 0.60 | F15 | 1.89 |
| Zr10 | 0.89 | 0.021 0.019 0.044 | 0.58 | F23 | 1.61 |
| Zr5 | 0.89 | 0.583 0.019 0.044 | 0.57 | F14 | 1.61 |
| Zr3 | 0.89 | 0.792 0.352 0.244 | 0.61 | F18 | 1.73 |
| Zr8 | 0.89 | 0.375 0.352 0.244 | 0.58 | F18 | 1.76 |
| Zr1 | 0.89 | 0.938 0.000 0.744 | 0.58 | F21 | 1.93 |
| Zr9 | 0.89 | 0.375 0.019 0.533 | 0.57 | F3 | 1.91 |
| Zr4 | 0.89 | 0.979 0.019 0.544 | 0.63 | F21 | 1.89 |
| Zr2 | 0.89 | 0.042 0.870 0.244 | 0.58 | F23 | 1.69 |
| Zr7 | 0.89 | 0.604 0.889 0.267 | 0.59 | F22 | 1.54 |
| F11 | 0.86 | 0.875 0.815 0.156 | 0.56 | F8 | 2.02 |
| F1 | 0.86 | 0.708 0.611 0.156 | 0.53 | F14 | 2.27 |
| F13 | 0.86 | 0.229 0.611 0.156 | 0.55 | F23 | 2.29 |
| F3 | 0.86 | 0.083 0.241 0.500 | 0.56 | F16 | 2.23 |
| F7 | 0.86 | 0.688 0.593 0.389 | 0.54 | Zr7 | 2.30 |
| F4 | 0.86 | 0.583 0.222 0.478 | 0.58 | F16 | 2.16 |
| F19 | 0.86 | 0.167 0.593 0.389 | 0.56 | Zr2 | 2.30 |
| F2 | 0.86 | 0.188 0.130 0.278 | 0.57 | F12 | 2.29 |
| F24 | 0.86 | 0.833 0.796 0.389 | 0.54 | Zr2 | 2.41 |
| F8 | 0.86 | 0.875 0.870 0.011 | 0.56 | Zr5 | 2.28 |
| F20 | 0.86 | 0.375 0.907 0.989 | 0.55 | Zr5 | 2.29 |
| F6 | 0.85 | 0.958 0.574 0.289 | 0.54 | F11 | 2.16 |
| F9 | 0.85 | 0.771 0.315 0.422 | 0.56 | F7 | 2.23 |
| F23 | 0.85 | 0.208 0.889 0.133 | 0.57 | F12 | 2.28 |
| F14 | 0.85 | 0.500 0.870 0.133 | 0.57 | Zr7 | 2.24 |
| F21 | 0.85 | 0.854 0.204 0.656 | 0.56 | Zr4 | 2.34 |
| F15 | 0.85 | 0.271 0.222 0.656 | 0.57 | Zr9 | 2.39 |
| F5 | 0.85 | 0.125 0.852 0.422 | 0.55 | Zr4 | 2.24 |
| F17 | 0.85 | 0.458 0.852 0.422 | 0.55 | Zr9 | 2.25 |
| F18 | 0.85 | 0.542 0.407 0.322 | 0.56 | Zr3 | 2.24 |
| F16 | 0.85 | 0.333 0.315 0.433 | 0.58 | Zr9 | 2.21 |
| F10 | 0.85 | 0.833 0.093 0.256 | 0.55 | Zr2 | 2.27 |
| F22 | 0.85 | 0.583 0.093 0.244 | 0.51 | Zr7 | 2.25 |
| F12 | 0.85 | 0.333 0.815 0.311 | 0.57 | Zr2 | 2.12 |
| Po1 | 0.77 | 0.042 0.537 0.044 | 1.48 | F8 | 3.02 |
| Po4 | 0.76 | 0.312 0.593 0.622 | 1.54 | F15 | 3.55 |
| Po8 | 0.76 | 0.812 0.593 0.611 | 1.53 | F3 | 3.54 |
| Po5 | 0.73 | 0.542 0.537 0.033 | 1.45 | F13 | 2.91 |
| Po6 | 0.73 | 0.458 0.389 0.756 | 1.44 | F21 | 2.98 |
| Po2 | 0.73 | 0.917 0.389 0.756 | 1.43 | F21 | 3.03 |
| Po7 | 0.72 | 0.167 0.833 0.967 | 1.44 | Zr10 | 1.82 |
| Po3 | 0.72 | 0.667 0.833 0.967 | 1.47 | Zr5 | 1.83 |

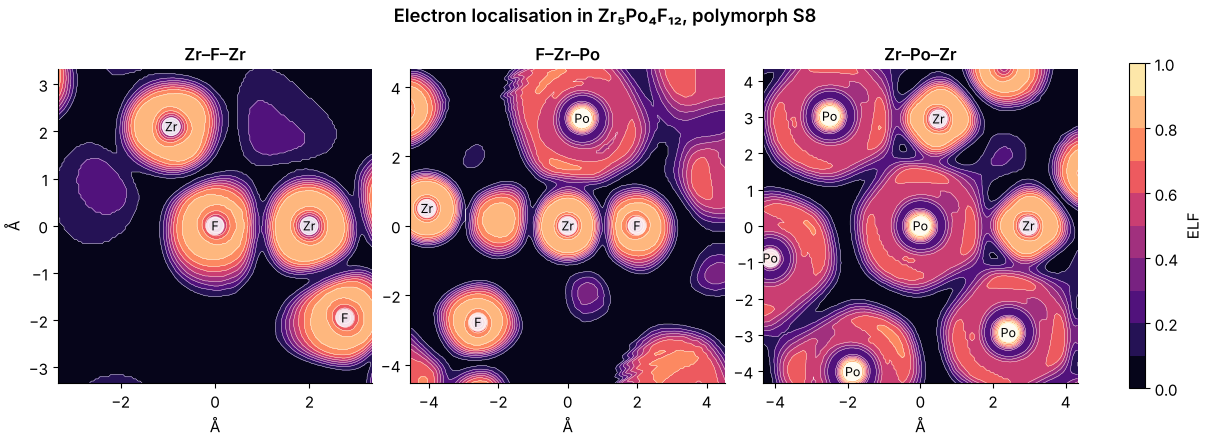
The electron localisation function of the valence electrons in planes through Zr–F–Zr, F–Zr–Po and Zr–Po–Zr. Atoms within 0.35 Å of a plane are labelled, and values inside their cores mean nothing. Any specks or ragged edges where the density is low are numerical noise.

VASP averages an electron's electrostatic energy in the smooth density over a small sphere round each nucleus. Between atoms of one element, a lower energy tends to bind the core electrons more tightly. It isn't a core level, which also feels exchange and correlation, and the true shape of the atom's own shells inside its sphere. So calculated core levels can split by more or less. These are VASP's values in eV, with the atoms in order of atomic number.

```
 average (electrostatic) potential at core
       1-120.6094       2-120.1017       3-121.0642       4-121.1658       5-120.9543
       6-120.8117       7-120.2042       8-120.7279       9-120.7409      10-120.8245
      11-120.6727      12-120.8686      13-120.6096      14-120.5039      15-120.6824
      16-120.7306      17-120.9458      18-120.5927      19-120.2059      20-120.5460
      21-120.7079      22-120.8290      23-120.4999      24-120.5603      25-111.2863
      26-113.5029      27-113.3111      28-113.0481      29-112.0132      30-111.3151
      31-113.5015      32-113.3202      33-113.0269      34-112.0099      35 -63.8708
      36 -63.9274      37 -63.8882      38 -64.3291      39 -63.7673      40 -63.9254
      41 -63.8821      42 -64.3132
```

| Site | Energy at the core (eV) | Below the element's mean (eV) | Madelung potential of the Bader charges (V) | Of the nominal charges (V) |
| --- | --- | --- | --- | --- |
| Zr1 | -111.286 | -1.35 | -10.70 | -26.77 |
| Zr2 | -113.503 | +0.87 | -26.18 | -33.17 |
| Zr3 | -113.311 | +0.68 | -23.53 | -32.07 |
| Zr4 | -113.048 | +0.41 | -21.65 | -29.50 |
| Zr5 | -112.013 | -0.62 | -16.66 | -30.93 |
| Zr6 | -111.315 | -1.32 | -11.01 | -27.13 |
| Zr7 | -113.501 | +0.87 | -26.19 | -33.16 |
| Zr8 | -113.320 | +0.69 | -23.53 | -32.06 |
| Zr9 | -113.027 | +0.39 | -21.65 | -29.54 |
| Zr10 | -112.010 | -0.62 | -16.63 | -30.94 |
| Po1 | -63.871 | -0.12 | +6.04 | +12.17 |
| Po2 | -63.927 | -0.06 | +5.76 | +13.10 |
| Po3 | -63.888 | -0.10 | +4.91 | +11.67 |
| Po4 | -64.329 | +0.34 | +6.74 | +16.26 |
| Po5 | -63.767 | -0.22 | +5.22 | +10.96 |
| Po6 | -63.925 | -0.06 | +5.70 | +13.04 |
| Po7 | -63.882 | -0.11 | +4.87 | +11.62 |
| Po8 | -64.313 | +0.33 | +6.71 | +16.10 |
| F1 | -120.609 | -0.06 | +9.94 | +13.68 |
| F2 | -120.102 | -0.57 | +10.63 | +17.94 |
| F3 | -121.064 | +0.39 | +10.45 | +18.94 |
| F4 | -121.166 | +0.49 | +10.68 | +19.32 |
| F5 | -120.954 | +0.28 | +10.69 | +18.29 |
| F6 | -120.812 | +0.14 | +11.41 | +18.00 |
| F7 | -120.204 | -0.47 | +8.67 | +14.87 |
| F8 | -120.728 | +0.05 | +11.29 | +17.37 |
| F9 | -120.741 | +0.07 | +9.21 | +17.65 |
| F10 | -120.825 | +0.15 | +11.65 | +18.98 |
| F11 | -120.673 | 0.00 | +10.42 | +16.16 |
| F12 | -120.869 | +0.20 | +10.27 | +16.64 |
| F13 | -120.610 | -0.06 | +9.94 | +13.69 |
| F14 | -120.504 | -0.17 | +9.92 | +16.32 |
| F15 | -120.682 | +0.01 | +10.42 | +17.92 |
| F16 | -120.731 | +0.06 | +9.20 | +17.62 |
| F17 | -120.946 | +0.27 | +10.68 | +18.29 |
| F18 | -120.593 | -0.08 | +10.15 | +16.61 |
| F19 | -120.206 | -0.47 | +8.69 | +14.88 |
| F20 | -120.546 | -0.13 | +11.59 | +17.45 |
| F21 | -120.708 | +0.03 | +10.49 | +18.10 |
| F22 | -120.829 | +0.16 | +11.65 | +19.00 |
| F23 | -120.500 | -0.17 | +9.92 | +16.30 |
| F24 | -120.560 | -0.11 | +10.64 | +17.38 |

The Madelung potentials are Ewald sums over point charges at the other nuclei. A higher one binds electrons more tightly, but it leaves out the atom's own charge and the shapes of its neighbours, so it need not follow small shifts. Their energy, E = ½ Σ qV, is -8.59 eV per atom with the Bader charges and -21.93 with the nominal ones.

## Thermal expansion and heat capacity of polymorph S8

The potential here is PET-MAD (pet-mad-s v1.6.0), an open one that learned r²SCAN and covers these elements. It has no spin–orbit coupling, and no bar covers that. Po is given a mass of 208.98, and the heat and damage of radioactive decay are left out.

A harmonic crystal doesn't expand. A real one does because its frequencies change with strain, so that straining it can lower the phonons' free energy at the cost of some elastic energy. Two routes are taken. The first expands to first order about the static structure, which gives every direction. The second finds the least of the free energy over several volumes, which also gives the bulk modulus against temperature, but it keeps the static shape of the cell at each volume. Neither includes the change of frequency that the phonons' own amplitudes bring.

### Polymorph S8

The structure (P1, 42 atoms) was taken from DFT and relaxed again in PET-MAD, since phonons need a structure at rest in the forces that are used. Its volume went from 19.969 to 20.257 Å³ per atom, a change of 1.4%, and the furthest that an atom moved within the cell was 0.346 Å. The conventional cell is then a = 7.698, b = 8.518 and c = 14.692 Å, with α = 87.2°, β = 82.3° and γ = 63.0°.

The force constants come from moving each of the 42 atoms of the primitive cell by ±0.02 Å along three axes, in a supercell of 336 atoms whose shortest repeat is 19.8 Å. On a mesh of 10×8×4 wave vectors, which avoids Γ, the frequencies reach 18.03 THz and average 7.18 THz. The lowest is 0.19 THz, so none is imaginary.

The mesh's modes are spread as follows, per atom of the crystal. Each mode is divided among the elements by their shares of its kinetic energy.

| Frequency (THz) | All | F | Zr | Po |
| --- | --- | --- | --- | --- |
| 0.00 to 0.60 | 0.0168 | 0.0017 | 0.0043 | 0.0107 |
| 0.60 to 1.20 | 0.0815 | 0.0067 | 0.0162 | 0.0587 |
| 1.20 to 1.80 | 0.1424 | 0.0141 | 0.0280 | 0.1003 |
| 1.80 to 2.40 | 0.2006 | 0.0223 | 0.0322 | 0.1461 |
| 2.40 to 3.00 | 0.2213 | 0.0385 | 0.0442 | 0.1386 |
| 3.00 to 3.61 | 0.1394 | 0.0415 | 0.0426 | 0.0553 |
| 3.61 to 4.21 | 0.1543 | 0.0714 | 0.0641 | 0.0188 |
| 4.21 to 4.81 | 0.1658 | 0.0768 | 0.0740 | 0.0149 |
| 4.81 to 5.41 | 0.1743 | 0.0904 | 0.0699 | 0.0140 |
| 5.41 to 6.01 | 0.1673 | 0.0958 | 0.0639 | 0.0076 |
| 6.01 to 6.61 | 0.1214 | 0.0793 | 0.0393 | 0.0029 |
| 6.61 to 7.21 | 0.1298 | 0.0940 | 0.0341 | 0.0017 |
| 7.21 to 7.81 | 0.1057 | 0.0780 | 0.0272 | 0.0005 |
| 7.81 to 8.41 | 0.1284 | 0.1008 | 0.0272 | 0.0004 |
| 8.41 to 9.01 | 0.0701 | 0.0522 | 0.0178 | 0.0001 |
| 9.01 to 9.61 | 0.1000 | 0.0801 | 0.0197 | 0.0002 |
| 9.61 to 10.22 | 0.0676 | 0.0542 | 0.0133 | 0.0001 |
| 10.22 to 10.82 | 0.0708 | 0.0584 | 0.0123 | 0.0001 |
| 10.82 to 11.42 | 0.0969 | 0.0824 | 0.0144 | 0.0001 |
| 11.42 to 12.02 | 0.1001 | 0.0846 | 0.0155 | 0.0001 |
| 12.02 to 12.62 | 0.0813 | 0.0698 | 0.0114 | 0.0000 |
| 12.62 to 13.22 | 0.0857 | 0.0767 | 0.0090 | 0.0001 |
| 13.22 to 13.82 | 0.0543 | 0.0490 | 0.0052 | 0.0000 |
| 13.82 to 14.42 | 0.0637 | 0.0584 | 0.0052 | 0.0000 |
| 14.42 to 15.02 | 0.0653 | 0.0591 | 0.0062 | 0.0000 |
| 15.02 to 15.62 | 0.0610 | 0.0563 | 0.0046 | 0.0000 |
| 15.62 to 16.23 | 0.0311 | 0.0282 | 0.0029 | 0.0000 |
| 16.23 to 16.83 | 0.0555 | 0.0491 | 0.0063 | 0.0000 |
| 16.83 to 17.43 | 0.0164 | 0.0150 | 0.0014 | 0.0000 |
| 17.43 to 18.03 | 0.0312 | 0.0295 | 0.0018 | 0.0000 |

#### Heat capacity and entropy

With x = hν/kT, a mode adds k·x²eˣ/(eˣ − 1)² to the heat capacity, k[x/(eˣ − 1) − ln(1 − e⁻ˣ)] to the entropy, and hν/2 + kT ln(1 − e⁻ˣ) to the free energy. These are averaged over the mesh, and given per atom. The mean square frequency is 71.66 THz², which corresponds to a Debye temperature of (h/k)·√(5⟨ν²⟩/3) = 524 K.

| T (K) | Free energy (meV) | Energy (meV) | Entropy (k) | Cv (k) | Cv (J/(g K)) |
| --- | --- | --- | --- | --- | --- |
| 0 | 44.57 | 44.57 | 0.0000 | 0.0000 | 0.0000 |
| 30 | 44.42 | 44.90 | 0.1838 | 0.3595 | 0.0413 |
| 40 | 44.21 | 45.29 | 0.3131 | 0.5479 | 0.0629 |
| 50 | 43.88 | 45.84 | 0.4551 | 0.7296 | 0.0838 |
| 75 | 42.50 | 47.86 | 0.8302 | 1.1361 | 0.1305 |
| 100 | 40.30 | 50.68 | 1.2047 | 1.4727 | 0.1692 |
| 125 | 37.32 | 54.16 | 1.5639 | 1.7471 | 0.2007 |
| 150 | 33.58 | 58.17 | 1.9027 | 1.9680 | 0.2261 |
| 200 | 24.03 | 67.39 | 2.5157 | 2.2845 | 0.2624 |
| 250 | 12.01 | 77.69 | 3.0487 | 2.4859 | 0.2855 |
| 300 | −2.15 | 88.71 | 3.5144 | 2.6172 | 0.3006 |
| 350 | −18.19 | 100.19 | 3.9249 | 2.7060 | 0.3108 |
| 400 | −35.90 | 111.99 | 4.2905 | 2.7680 | 0.3180 |
| 450 | −55.11 | 124.01 | 4.6193 | 2.8127 | 0.3231 |
| 500 | −75.67 | 136.21 | 4.9174 | 2.8460 | 0.3269 |
| 600 | −120.36 | 160.94 | 5.4406 | 2.8908 | 0.3321 |
| 700 | −169.22 | 185.98 | 5.8885 | 2.9188 | 0.3353 |
| 800 | −221.68 | 211.22 | 6.2795 | 2.9373 | 0.3374 |
| 900 | −277.32 | 236.59 | 6.6263 | 2.9502 | 0.3389 |
| 1000 | −335.78 | 262.05 | 6.9376 | 2.9595 | 0.3399 |

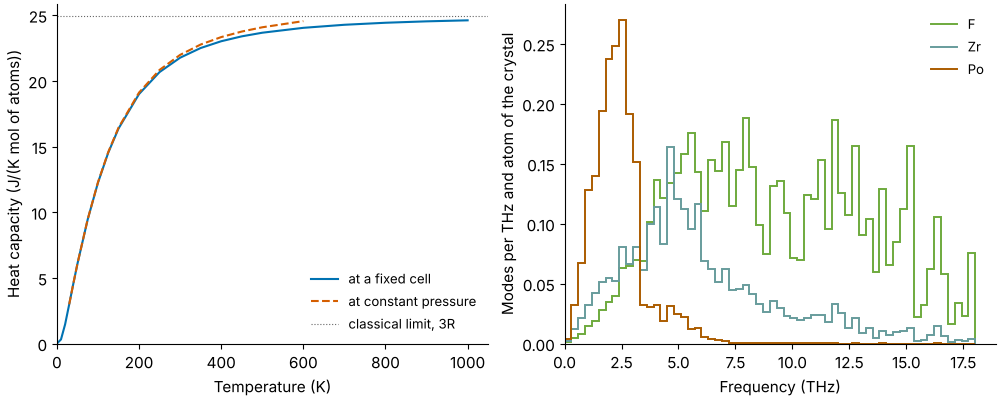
The lattice's heat capacity in S8 (left), and the density of the phonons from which it comes, divided among the elements by their shares of each mode's kinetic energy (right). The curve at constant pressure ends before the strain from warming passes 1.7% in the mean or 3% in one direction.

#### Stiffness

The cell was strained by ±0.6% in each of the six Voigt directions, with shears as engineering strains, and its atoms were relaxed each time. x, y and z are the Cartesian axes in which the conventional cell's unit vectors are a = (1.000, 0.001, 0.002), b = (0.453, 0.891, −0.032), c = (0.132, 0.022, 0.991). Stresses are in GPa, and positive in tension.

| Strain | xx | yy | zz | yz | xz | xy | Energy (meV/atom) | Largest shift (Å) |
| --- | --- | --- | --- | --- | --- | --- | --- | --- |
| +xx | 0.969 | 0.081 | 0.047 | −0.005 | 0.000 | 0.003 | 0.369 | 0.030 |
| −xx | −0.984 | −0.090 | −0.047 | 0.005 | 0.001 | −0.003 | 0.373 | 0.032 |
| +yy | 0.083 | 0.513 | 0.161 | −0.015 | −0.004 | −0.004 | 0.197 | 0.023 |
| −yy | −0.084 | −0.527 | −0.163 | 0.031 | 0.004 | 0.003 | 0.203 | 0.026 |
| +zz | 0.050 | 0.156 | 0.410 | 0.026 | −0.001 | −0.004 | 0.160 | 0.028 |
| −zz | −0.053 | −0.171 | −0.433 | −0.028 | 0.001 | 0.000 | 0.161 | 0.028 |
| +yz | −0.007 | −0.021 | 0.030 | 0.027 | 0.001 | 0.000 | 0.012 | 0.024 |
| −yz | 0.004 | 0.022 | −0.018 | −0.024 | 0.000 | −0.004 | 0.011 | 0.024 |
| +xz | −0.001 | −0.006 | 0.002 | 0.000 | 0.082 | −0.024 | 0.032 | 0.026 |
| −xz | 0.001 | 0.002 | 0.002 | 0.001 | −0.083 | 0.024 | 0.031 | 0.025 |
| +xy | 0.003 | −0.007 | 0.000 | 0.002 | −0.024 | 0.068 | 0.026 | 0.014 |
| −xy | −0.003 | 0.000 | 0.000 | 0.000 | 0.025 | −0.066 | 0.025 | 0.014 |

Each column of the stiffness is the difference between two such stresses over 0.012. So C₁₁ = (0.969 − (−0.984))/0.012 = 162.8 GPa. Making the matrix symmetric and giving it the relaxed structure's symmetry changes no entry by more than 0.4 GPa.

| C (GPa) | xx | yy | zz | yz | xz | xy |
| --- | --- | --- | --- | --- | --- | --- |
| xx | 162.8 | 14.1 | 8.2 | −0.9 | −0.1 | 0.5 |
| yy | 14.1 | 86.7 | 27.1 | −3.7 | −0.6 | −0.6 |
| zz | 8.2 | 27.1 | 70.2 | 4.3 | −0.1 | −0.2 |
| yz | −0.9 | −3.7 | 4.3 | 4.3 | 0.0 | 0.3 |
| xz | −0.1 | −0.6 | −0.1 | 0.0 | 13.7 | −4.0 |
| xy | 0.5 | −0.6 | −0.2 | 0.3 | −4.0 | 11.2 |

Its least eigenvalue is 3.6 GPa, so it resists every strain. Its inverse is the compliance S, and one over the sum of S's upper left nine entries is the static bulk modulus under even pressure, 43.1 GPa.

#### Grüneisen parameters

The force constants were calculated again in each of the twelve strained cells. A mode with eigenvector e and angular frequency ω then has γᵢ = −⟨e|∂D/∂εᵢ|e⟩/(2ω²) = −∂ln ω/∂εᵢ, where D is the dynamical matrix, and its volume parameter is the mean of γ along x, y and z. The optical modes at Γ are these. Modes within 0.005 THz share their mean. No separate long-range electric term is added to the phonons, so the splitting of longitudinal from transverse optical modes is missing at Γ and rough near it.

| Mode | THz | Mostly | γ xx | γ yy | γ zz | γ volume |
| --- | --- | --- | --- | --- | --- | --- |
| 4 | 0.88 | Po 71% | −0.81 | 0.75 | −1.18 | −0.41 |
| 5 | 1.06 | Po 44% | −0.32 | 3.22 | −1.42 | 0.50 |
| 6 | 1.13 | Po 56% | 0.31 | −0.65 | 0.75 | 0.14 |
| 7 | 1.25 | Po 53% | 0.77 | −0.01 | 0.66 | 0.47 |
| 8 | 1.29 | Po 75% | −2.39 | 4.13 | 2.23 | 1.33 |
| 9 | 1.48 | Po 78% | 1.69 | 0.39 | 1.14 | 1.07 |
| 10 | 1.65 | Po 85% | 1.18 | 0.16 | 3.01 | 1.45 |
| 11 | 1.74 | Po 68% | −2.45 | −0.11 | 2.91 | 0.12 |
| 12 | 1.83 | Po 80% | −1.06 | 0.98 | 4.04 | 1.32 |
| 13 | 1.89 | Po 80% | 0.97 | 0.53 | 0.96 | 0.82 |
| 14 | 2.01 | Po 62% | −0.51 | 1.14 | −0.27 | 0.12 |
| 15 | 2.04 | Po 46% | 2.59 | −1.44 | −0.53 | 0.21 |
| 16 | 2.12 | Po 79% | 1.80 | 0.13 | 3.25 | 1.73 |
| 17 | 2.17 | Po 72% | 1.27 | −0.39 | 1.06 | 0.65 |
| 18 | 2.22 | Po 82% | 0.86 | 0.12 | 1.42 | 0.80 |
| 19 | 2.32 | Po 65% | −0.52 | −0.40 | 1.49 | 0.19 |
| 20 | 2.40 | Po 86% | −0.17 | 1.21 | 3.33 | 1.46 |
| 21 | 2.54 | Po 68% | 1.28 | −0.08 | 0.74 | 0.65 |
| 22 | 2.59 | Po 83% | 1.94 | 0.70 | 0.53 | 1.06 |
| 23 | 2.62 | Po 58% | 1.24 | −0.22 | 0.93 | 0.65 |
| 24 | 2.67 | Po 68% | 1.02 | 0.32 | 0.68 | 0.67 |
| 25 | 2.69 | Po 78% | 0.41 | 1.48 | 1.17 | 1.02 |
| 26 | 2.72 | Po 55% | 0.42 | 0.42 | 1.78 | 0.88 |
| 27 | 2.77 | Zr 62% | −0.30 | −0.66 | 0.74 | −0.07 |
| 28 | 2.82 | Po 87% | 0.78 | 0.17 | 1.86 | 0.93 |
| 29 | 2.90 | Po 57% | −1.10 | 0.76 | 1.43 | 0.36 |
| 30 | 2.99 | Zr 65% | 0.46 | −0.14 | 0.95 | 0.42 |
| 31 | 3.11 | Po 72% | 0.46 | 0.12 | 2.16 | 0.91 |
| 32 | 3.21 | Po 64% | 1.09 | 0.42 | 0.87 | 0.79 |
| 33 | 3.31 | Zr 42% | 0.97 | 0.04 | 0.71 | 0.57 |
| 34 | 3.35 | F 42% | 0.71 | 0.23 | 0.58 | 0.51 |
| 35 | 3.49 | F 54% | −0.23 | −0.80 | 0.18 | −0.29 |
| 36 | 3.66 | F 46% | 0.59 | 1.29 | 0.87 | 0.92 |
| 37 | 3.84 | Zr 55% | −0.19 | 0.98 | 1.22 | 0.67 |
| 38 | 3.93 | F 67% | −0.26 | 2.07 | 0.77 | 0.86 |
| 39 | 4.04 | Zr 50% | −0.93 | 1.16 | 1.22 | 0.49 |
| 40 | 4.10 | Zr 67% | 0.00 | 0.88 | 0.98 | 0.62 |
| 41 | 4.13 | F 44% | −1.10 | 0.92 | 1.07 | 0.30 |
| 42 | 4.23 | F 84% | −1.21 | 0.06 | −1.00 | −0.72 |
| 43 | 4.33 | F 55% | −0.35 | 0.62 | −0.58 | −0.10 |
| 44 | 4.54 | Zr 64% | −0.13 | 1.01 | 0.13 | 0.34 |
| 45 | 4.63 | F 66% | −0.86 | 0.55 | −0.09 | −0.13 |
| 46 | 4.69 | Zr 70% | 0.88 | 0.46 | 1.40 | 0.91 |
| 47 | 4.74 | F 49% | −0.09 | 0.60 | 0.95 | 0.49 |
| 48 | 4.80 | Zr 51% | 0.08 | 0.34 | 1.35 | 0.59 |
| 49 | 4.85 | Zr 46% | −0.40 | 0.68 | 1.26 | 0.51 |
| 50 | 4.99 | F 66% | −0.04 | 0.85 | 0.12 | 0.31 |
| 51 | 5.06 | F 60% | 1.43 | 0.28 | 0.11 | 0.61 |
| 52 | 5.17 | F 59% | 0.43 | 0.38 | 0.55 | 0.45 |
| 53 | 5.30 | F 71% | 0.31 | 0.33 | 0.83 | 0.49 |
| 54 | 5.40 | F 55% | 0.47 | 1.15 | 0.88 | 0.84 |
| 55 | 5.46 | F 77% | 1.61 | 0.24 | −0.26 | 0.53 |
| 56 | 5.55 | F 68% | 0.97 | 0.59 | 0.72 | 0.76 |
| 57 | 5.63 | F 86% | 0.34 | 1.16 | 0.51 | 0.67 |
| 58 | 5.71 | Zr 58% | 0.57 | 0.88 | −0.03 | 0.48 |
| 59 | 5.77 | F 73% | 1.44 | 0.34 | 0.06 | 0.62 |
| 60 | 5.90 | Zr 60% | 0.51 | 0.56 | 0.96 | 0.68 |
| 61 | 5.98 | Zr 47% | 0.34 | 1.03 | 1.32 | 0.90 |
| 62 | 6.02 | F 70% | 1.92 | 0.50 | −0.02 | 0.80 |
| 63 | 6.13 | F 62% | −0.43 | 1.76 | 0.32 | 0.55 |
| 64 | 6.38 | F 63% | 0.23 | 0.55 | 0.47 | 0.42 |
| 65 | 6.47 | F 73% | 0.64 | 1.11 | 0.55 | 0.76 |
| 66 | 6.61 | F 81% | 0.55 | 1.07 | 0.15 | 0.59 |
| 67 | 6.69 | F 65% | −0.19 | 1.25 | 0.83 | 0.63 |
| 68 | 6.74 | F 56% | −0.47 | 1.81 | 0.58 | 0.64 |
| 69 | 6.82 | F 67% | 0.62 | 0.18 | 0.45 | 0.42 |
| 70 | 6.82 | F 70% | 0.62 | 0.18 | 0.45 | 0.42 |
| 71 | 6.94 | F 81% | −0.36 | 1.25 | 1.57 | 0.82 |
| 72 | 7.13 | F 79% | 1.34 | −0.15 | 0.67 | 0.62 |
| 73 | 7.19 | F 66% | 0.92 | 0.69 | 0.59 | 0.73 |
| 74 | 7.55 | F 67% | −0.38 | 1.10 | 0.78 | 0.50 |
| 75 | 7.57 | F 66% | 0.22 | 1.28 | 0.27 | 0.59 |
| 76 | 7.59 | F 64% | 0.20 | 1.32 | 0.66 | 0.73 |
| 77 | 7.71 | F 88% | 0.54 | 0.99 | 0.91 | 0.81 |
| 78 | 7.89 | F 84% | 1.07 | 0.70 | 0.68 | 0.82 |
| 79 | 7.98 | F 66% | −0.06 | 0.79 | 1.34 | 0.69 |
| 80 | 8.10 | F 79% | 1.51 | 0.72 | 0.66 | 0.96 |
| 81 | 8.17 | F 71% | 0.06 | 2.02 | −0.04 | 0.68 |
| 82 | 8.21 | F 79% | −0.15 | 0.74 | 1.04 | 0.54 |
| 83 | 8.39 | F 86% | 0.80 | 0.83 | 0.61 | 0.75 |
| 84 | 8.53 | F 86% | 0.39 | 0.84 | 0.35 | 0.53 |
| 85 | 8.79 | F 76% | 1.75 | 0.20 | 0.31 | 0.75 |
| 86 | 9.07 | F 80% | 1.51 | 0.57 | 0.33 | 0.80 |
| 87 | 9.38 | F 92% | 0.38 | 1.89 | 0.43 | 0.90 |
| 88 | 9.47 | F 83% | 0.78 | 0.79 | 0.62 | 0.73 |
| 89 | 9.54 | F 80% | 0.92 | 0.43 | 0.66 | 0.67 |
| 90 | 9.65 | F 88% | −0.42 | 2.15 | 0.58 | 0.77 |
| 91 | 9.89 | F 76% | 0.87 | 1.07 | 0.66 | 0.87 |
| 92 | 10.20 | F 74% | 1.08 | 0.33 | 0.36 | 0.59 |
| 93 | 10.36 | F 81% | 1.59 | 0.64 | 0.25 | 0.83 |
| 94 | 10.66 | F 94% | 1.32 | 1.80 | 0.83 | 1.32 |
| 95 | 10.93 | F 65% | 1.24 | 0.22 | 0.26 | 0.57 |
| 96 | 11.12 | F 93% | 1.35 | 1.25 | 1.56 | 1.38 |
| 97 | 11.18 | F 75% | 1.42 | 0.66 | 0.69 | 0.92 |
| 98 | 11.30 | F 85% | 1.42 | 1.20 | 0.98 | 1.20 |
| 99 | 11.34 | F 86% | 1.24 | 1.36 | 0.98 | 1.20 |
| 100 | 11.51 | F 80% | 1.39 | 0.87 | 0.61 | 0.95 |
| 101 | 11.79 | F 94% | 1.49 | 1.59 | 0.07 | 1.05 |
| 102 | 11.81 | F 96% | 2.65 | 0.72 | 0.35 | 1.24 |
| 103 | 11.96 | F 65% | 1.51 | −0.15 | 0.13 | 0.50 |
| 104 | 12.14 | F 87% | 2.61 | 0.70 | 0.84 | 1.39 |
| 105 | 12.23 | F 66% | 1.24 | 0.72 | −0.17 | 0.60 |
| 106 | 12.31 | F 93% | 3.16 | 0.37 | 0.99 | 1.51 |
| 107 | 12.73 | F 92% | 3.45 | 1.60 | 0.06 | 1.70 |
| 108 | 12.91 | F 81% | 0.53 | 2.42 | 0.67 | 1.21 |
| 109 | 13.09 | F 94% | 2.68 | 0.17 | 1.20 | 1.35 |
| 110 | 13.18 | F 85% | 0.56 | 2.29 | 1.11 | 1.32 |
| 111 | 13.39 | F 94% | 2.57 | 1.28 | 0.01 | 1.29 |
| 112 | 13.55 | F 94% | 3.83 | 0.65 | 0.62 | 1.70 |
| 113 | 13.60 | F 88% | 0.77 | 1.35 | 0.83 | 0.98 |
| 114 | 13.83 | F 95% | 3.44 | 0.44 | 0.71 | 1.53 |
| 115 | 14.08 | F 92% | 1.63 | 0.21 | 0.56 | 0.80 |
| 116 | 14.47 | F 90% | 0.35 | 0.30 | −0.08 | 0.19 |
| 117 | 14.69 | F 91% | 1.40 | 0.51 | 0.32 | 0.75 |
| 118 | 14.75 | F 93% | 0.25 | 1.01 | 0.32 | 0.53 |
| 119 | 15.09 | F 93% | 0.52 | 0.55 | 0.47 | 0.51 |
| 120 | 15.19 | F 90% | 0.43 | 0.26 | 0.30 | 0.33 |
| 121 | 15.30 | F 94% | 0.19 | 0.45 | 0.42 | 0.35 |
| 122 | 16.21 | F 86% | 0.19 | 0.46 | 1.32 | 0.66 |
| 123 | 16.35 | F 92% | 1.11 | 1.08 | 0.48 | 0.89 |
| 124 | 16.60 | F 94% | 0.68 | 0.41 | 0.84 | 0.65 |
| 125 | 16.88 | F 93% | 0.22 | 1.36 | 1.10 | 0.89 |
| 126 | 17.91 | F 97% | 2.01 | 0.89 | 0.68 | 1.19 |

Over the whole mesh, with the branches numbered by frequency at each wave vector:

| Branch | Range (THz) | Mean γ | Its standard deviation | Heat capacity at 300 K (k) | Mostly |
| --- | --- | --- | --- | --- | --- |
| 1 | 0.19 to 0.97 | 1.63 | 1.28 | 0.999 | Po 68% |
| 2 | 0.29 to 1.05 | 0.78 | 1.01 | 0.999 | Po 72% |
| 3 | 0.35 to 1.16 | 0.77 | 0.80 | 0.998 | Po 74% |
| 4 | 0.82 to 1.28 | 0.75 | 0.97 | 0.997 | Po 72% |
| 5 | 1.02 to 1.40 | 0.40 | 0.59 | 0.997 | Po 66% |
| 6 | 1.11 to 1.51 | 0.92 | 0.61 | 0.996 | Po 72% |
| 7 | 1.30 to 1.58 | 1.16 | 0.49 | 0.995 | Po 72% |
| 8 | 1.34 to 1.67 | 1.04 | 0.45 | 0.995 | Po 69% |
| 9 | 1.47 to 1.73 | 1.06 | 0.34 | 0.994 | Po 72% |
| 10 | 1.60 to 1.84 | 0.89 | 0.44 | 0.993 | Po 70% |
| 11 | 1.73 to 1.93 | 0.74 | 0.41 | 0.993 | Po 69% |
| 12 | 1.80 to 2.03 | 0.98 | 0.37 | 0.992 | Po 74% |
| 13 | 1.85 to 2.11 | 0.88 | 0.28 | 0.992 | Po 73% |
| 14 | 1.97 to 2.15 | 0.98 | 0.27 | 0.991 | Po 75% |
| 15 | 2.04 to 2.21 | 0.87 | 0.26 | 0.991 | Po 75% |
| 16 | 2.08 to 2.27 | 0.83 | 0.26 | 0.990 | Po 72% |
| 17 | 2.12 to 2.33 | 0.66 | 0.28 | 0.989 | Po 73% |
| 18 | 2.18 to 2.44 | 0.76 | 0.22 | 0.989 | Po 74% |
| 19 | 2.25 to 2.49 | 0.76 | 0.20 | 0.988 | Po 68% |
| 20 | 2.38 to 2.55 | 0.72 | 0.28 | 0.987 | Po 64% |
| 21 | 2.46 to 2.58 | 0.68 | 0.22 | 0.987 | Po 65% |
| 22 | 2.49 to 2.63 | 0.61 | 0.24 | 0.986 | Po 69% |
| 23 | 2.56 to 2.71 | 0.66 | 0.26 | 0.985 | Po 61% |
| 24 | 2.62 to 2.77 | 0.79 | 0.26 | 0.985 | Po 65% |
| 25 | 2.66 to 2.83 | 0.87 | 0.18 | 0.984 | Po 66% |
| 26 | 2.69 to 2.89 | 0.73 | 0.22 | 0.983 | Po 61% |
| 27 | 2.75 to 2.98 | 0.39 | 0.22 | 0.983 | Po 50% |
| 28 | 2.80 to 3.13 | 0.61 | 0.22 | 0.981 | Po 57% |
| 29 | 2.88 to 3.19 | 0.54 | 0.23 | 0.980 | Po 48% |
| 30 | 3.00 to 3.26 | 0.61 | 0.21 | 0.979 | Po 51% |
| 31 | 3.08 to 3.40 | 0.49 | 0.38 | 0.978 | Po 44% |
| 32 | 3.18 to 3.60 | 0.41 | 0.32 | 0.977 | Po 37% |
| 33 | 3.24 to 3.72 | 0.55 | 0.20 | 0.975 | Zr 39% |
| 34 | 3.30 to 3.87 | 0.43 | 0.22 | 0.973 | Zr 42% |
| 35 | 3.50 to 3.91 | 0.38 | 0.22 | 0.971 | F 45% |
| 36 | 3.62 to 3.98 | 0.44 | 0.19 | 0.970 | F 46% |
| 37 | 3.68 to 4.07 | 0.33 | 0.24 | 0.969 | F 53% |
| 38 | 3.85 to 4.13 | 0.53 | 0.18 | 0.967 | Zr 46% |
| 39 | 3.93 to 4.23 | 0.48 | 0.20 | 0.965 | F 51% |
| 40 | 4.05 to 4.31 | 0.59 | 0.25 | 0.964 | F 47% |
| 41 | 4.11 to 4.39 | 0.39 | 0.29 | 0.963 | F 49% |
| 42 | 4.22 to 4.48 | 0.16 | 0.32 | 0.961 | F 55% |
| 43 | 4.30 to 4.56 | 0.34 | 0.25 | 0.959 | F 53% |
| 44 | 4.47 to 4.59 | 0.31 | 0.26 | 0.957 | F 52% |
| 45 | 4.57 to 4.69 | 0.43 | 0.22 | 0.956 | F 45% |
| 46 | 4.65 to 4.74 | 0.58 | 0.13 | 0.954 | Zr 56% |
| 47 | 4.71 to 4.80 | 0.54 | 0.14 | 0.953 | Zr 55% |
| 48 | 4.78 to 4.88 | 0.43 | 0.12 | 0.952 | Zr 48% |
| 49 | 4.85 to 5.00 | 0.50 | 0.19 | 0.950 | F 50% |
| 50 | 4.94 to 5.06 | 0.59 | 0.13 | 0.948 | F 51% |
| 51 | 4.98 to 5.17 | 0.52 | 0.11 | 0.947 | F 53% |
| 52 | 5.12 to 5.22 | 0.59 | 0.13 | 0.945 | F 47% |
| 53 | 5.19 to 5.32 | 0.61 | 0.10 | 0.943 | F 61% |
| 54 | 5.26 to 5.43 | 0.60 | 0.12 | 0.941 | F 54% |
| 55 | 5.34 to 5.49 | 0.58 | 0.09 | 0.940 | F 60% |
| 56 | 5.41 to 5.55 | 0.61 | 0.08 | 0.938 | F 61% |
| 57 | 5.43 to 5.62 | 0.67 | 0.08 | 0.937 | F 62% |
| 58 | 5.58 to 5.75 | 0.53 | 0.11 | 0.934 | F 60% |
| 59 | 5.69 to 5.86 | 0.55 | 0.11 | 0.933 | F 60% |
| 60 | 5.73 to 5.92 | 0.66 | 0.12 | 0.930 | F 51% |
| 61 | 5.84 to 6.03 | 0.69 | 0.12 | 0.928 | F 50% |
| 62 | 5.90 to 6.17 | 0.67 | 0.11 | 0.926 | F 53% |
| 63 | 6.00 to 6.29 | 0.67 | 0.10 | 0.923 | F 58% |
| 64 | 6.11 to 6.40 | 0.70 | 0.14 | 0.920 | F 59% |
| 65 | 6.23 to 6.50 | 0.68 | 0.10 | 0.917 | F 69% |
| 66 | 6.26 to 6.61 | 0.65 | 0.09 | 0.915 | F 74% |
| 67 | 6.49 to 6.70 | 0.66 | 0.09 | 0.912 | F 75% |
| 68 | 6.65 to 6.79 | 0.60 | 0.15 | 0.909 | F 70% |
| 69 | 6.76 to 6.91 | 0.60 | 0.09 | 0.906 | F 75% |
| 70 | 6.87 to 7.09 | 0.57 | 0.08 | 0.902 | F 74% |
| 71 | 6.97 to 7.15 | 0.66 | 0.14 | 0.899 | F 72% |
| 72 | 7.11 to 7.21 | 0.65 | 0.11 | 0.897 | F 71% |
| 73 | 7.19 to 7.38 | 0.60 | 0.08 | 0.895 | F 73% |
| 74 | 7.29 to 7.51 | 0.61 | 0.11 | 0.891 | F 70% |
| 75 | 7.51 to 7.61 | 0.64 | 0.07 | 0.887 | F 72% |
| 76 | 7.56 to 7.76 | 0.73 | 0.07 | 0.883 | F 76% |
| 77 | 7.72 to 7.88 | 0.81 | 0.18 | 0.879 | F 82% |
| 78 | 7.86 to 7.96 | 0.78 | 0.09 | 0.877 | F 81% |
| 79 | 7.93 to 8.10 | 0.78 | 0.09 | 0.874 | F 77% |
| 80 | 8.05 to 8.19 | 0.69 | 0.13 | 0.871 | F 76% |
| 81 | 8.14 to 8.33 | 0.69 | 0.10 | 0.867 | F 79% |
| 82 | 8.20 to 8.62 | 0.65 | 0.13 | 0.863 | F 75% |
| 83 | 8.37 to 8.81 | 0.70 | 0.10 | 0.859 | F 76% |
| 84 | 8.54 to 8.94 | 0.69 | 0.09 | 0.853 | F 77% |
| 85 | 8.72 to 9.18 | 0.80 | 0.13 | 0.846 | F 71% |
| 86 | 9.02 to 9.27 | 0.79 | 0.08 | 0.841 | F 81% |
| 87 | 9.13 to 9.37 | 0.79 | 0.11 | 0.836 | F 79% |
| 88 | 9.33 to 9.48 | 0.72 | 0.04 | 0.831 | F 83% |
| 89 | 9.44 to 9.61 | 0.71 | 0.05 | 0.827 | F 80% |
| 90 | 9.64 to 9.74 | 0.65 | 0.13 | 0.821 | F 83% |
| 91 | 9.76 to 10.01 | 0.74 | 0.08 | 0.816 | F 80% |
| 92 | 9.92 to 10.28 | 0.71 | 0.09 | 0.809 | F 78% |
| 93 | 10.23 to 10.55 | 0.86 | 0.06 | 0.800 | F 77% |
| 94 | 10.51 to 10.71 | 1.02 | 0.19 | 0.790 | F 85% |
| 95 | 10.73 to 10.93 | 0.93 | 0.21 | 0.785 | F 83% |
| 96 | 10.85 to 11.11 | 1.02 | 0.15 | 0.779 | F 82% |
| 97 | 11.05 to 11.18 | 1.10 | 0.08 | 0.774 | F 87% |
| 98 | 11.17 to 11.32 | 1.14 | 0.07 | 0.769 | F 85% |
| 99 | 11.25 to 11.43 | 1.14 | 0.05 | 0.765 | F 90% |
| 100 | 11.47 to 11.60 | 0.80 | 0.18 | 0.759 | F 82% |
| 101 | 11.65 to 11.81 | 1.05 | 0.21 | 0.752 | F 85% |
| 102 | 11.78 to 11.94 | 0.96 | 0.16 | 0.747 | F 86% |
| 103 | 11.88 to 12.01 | 0.99 | 0.24 | 0.744 | F 83% |
| 104 | 11.99 to 12.17 | 0.99 | 0.21 | 0.739 | F 83% |
| 105 | 12.16 to 12.38 | 1.19 | 0.16 | 0.734 | F 83% |
| 106 | 12.31 to 12.45 | 1.40 | 0.20 | 0.729 | F 90% |
| 107 | 12.50 to 12.78 | 1.33 | 0.24 | 0.720 | F 89% |
| 108 | 12.63 to 12.90 | 1.26 | 0.10 | 0.716 | F 87% |
| 109 | 12.78 to 13.09 | 1.42 | 0.19 | 0.711 | F 91% |
| 110 | 12.93 to 13.23 | 1.51 | 0.13 | 0.703 | F 91% |
| 111 | 13.17 to 13.43 | 1.21 | 0.21 | 0.693 | F 88% |
| 112 | 13.48 to 13.56 | 1.54 | 0.15 | 0.687 | F 92% |
| 113 | 13.64 to 13.92 | 1.28 | 0.11 | 0.676 | F 92% |
| 114 | 13.85 to 14.06 | 1.09 | 0.14 | 0.670 | F 93% |
| 115 | 14.08 to 14.43 | 0.55 | 0.32 | 0.658 | F 90% |
| 116 | 14.41 to 14.60 | 0.44 | 0.27 | 0.651 | F 89% |
| 117 | 14.65 to 14.94 | 0.55 | 0.26 | 0.640 | F 92% |
| 118 | 14.77 to 15.08 | 0.55 | 0.18 | 0.634 | F 90% |
| 119 | 15.09 to 15.20 | 0.45 | 0.04 | 0.626 | F 91% |
| 120 | 15.19 to 15.25 | 0.14 | 0.06 | 0.624 | F 95% |
| 121 | 15.30 to 15.97 | 0.82 | 0.12 | 0.606 | F 92% |
| 122 | 16.11 to 16.28 | 0.87 | 0.13 | 0.588 | F 88% |
| 123 | 16.25 to 16.36 | 0.77 | 0.07 | 0.584 | F 88% |
| 124 | 16.51 to 16.61 | 0.60 | 0.01 | 0.575 | F 90% |
| 125 | 16.85 to 17.51 | 0.94 | 0.03 | 0.549 | F 92% |
| 126 | 17.84 to 18.03 | 1.30 | 0.08 | 0.525 | F 95% |

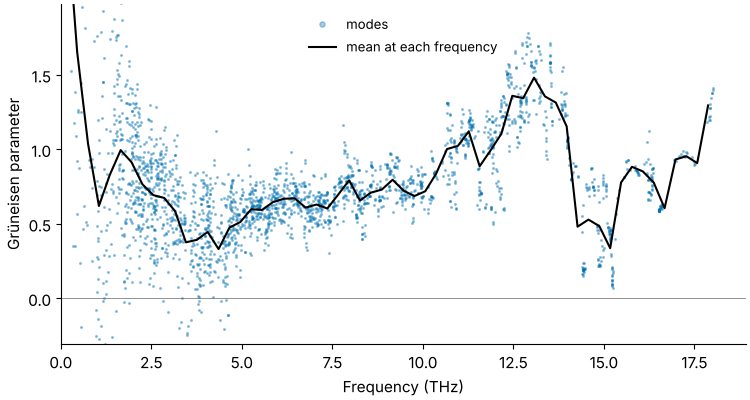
The volume Grüneisen parameters of 2,500 modes of S8 picked at random from the mesh, of which 30 lie outside the plot. A positive one softens as the crystal swells. Modes with a negative one hold 2.1% of the heat capacity at 300 K.

#### Expansion to first order

Warming at a fixed cell builds up a thermal pressure, positive in compression, whose slope with temperature is Σ c·γᵢ/V over the modes, where c is a mode's heat capacity. Letting the cell yield turns that into α = S·Σ c·γ/V. At 300 K, Cv = 2.6172 k per atom and V = 20.257 Å³ per atom, so Cv/V = 1.7838 MPa/K.

| Direction | γ, weighted by heat capacity | Thermal pressure's slope (MPa/K) | α (10⁻⁶/K) |
| --- | --- | --- | --- |
| xx | 0.642 | 1.145 | 5.04 |
| yy | 0.798 | 1.423 | 6.63 |
| zz | 0.760 | 1.355 | 20.19 |
| yz | −0.123 | −0.220 | −65.74 |
| xz | 0.060 | 0.108 | 11.39 |
| xy | 0.027 | 0.049 | 10.48 |

The first three add up to a volume coefficient of 31.9×10⁻⁶/K, and the shears are engineering strains. The tensor's principal values are −22.3, 7.2, 47.0×10⁻⁶/K. Zero-point motion alone swells the static cell by 0.63% in volume. The heat capacity at constant pressure adds T·V·α·C·α, which is 0.0259 k per atom at 300 K.

| T (K) | γ = αBV/Cv | α along a (10⁻⁶/K) | along b | along c | α volume | Volume over the static one (%) | Cp (J/(K mol of atoms)) |
| --- | --- | --- | --- | --- | --- | --- | --- |
| 30 | 1.001 | 0.04 | 2.33 | 5.56 | 5.69 | 0.639 | 2.991 |
| 40 | 0.927 | 0.14 | 2.85 | 7.84 | 8.03 | 0.646 | 4.560 |
| 50 | 0.874 | 0.27 | 3.41 | 9.62 | 10.08 | 0.655 | 6.073 |
| 75 | 0.805 | 0.75 | 4.97 | 12.66 | 14.46 | 0.686 | 9.464 |
| 100 | 0.780 | 1.40 | 6.50 | 14.60 | 18.15 | 0.726 | 12.276 |
| 125 | 0.771 | 2.10 | 7.84 | 16.00 | 21.29 | 0.776 | 14.575 |
| 150 | 0.768 | 2.77 | 8.95 | 17.04 | 23.90 | 0.832 | 16.432 |
| 200 | 0.768 | 3.84 | 10.55 | 18.49 | 27.74 | 0.962 | 19.109 |
| 250 | 0.769 | 4.58 | 11.57 | 19.40 | 30.23 | 1.108 | 20.833 |
| 300 | 0.770 | 5.08 | 12.23 | 19.98 | 31.86 | 1.263 | 21.976 |
| 350 | 0.771 | 5.42 | 12.67 | 20.38 | 32.97 | 1.425 | 22.764 |
| 400 | 0.771 | 5.67 | 12.98 | 20.66 | 33.75 | 1.592 | 23.330 |
| 450 | 0.771 | 5.84 | 13.20 | 20.86 | 34.31 | 1.762 | 23.752 |
| 500 | 0.772 | 5.98 | 13.37 | 21.01 | 34.73 | 1.935 | 24.077 |
| 600 | 0.772 | 6.16 | 13.59 | 21.21 | 35.29 | 2.285 | 24.547 |

Under 30 K the mesh is too coarse for the few modes that count. By 700 K the strain from warming has passed 1.7% in the mean or 3% in one direction, and a theory of first order gives no value.

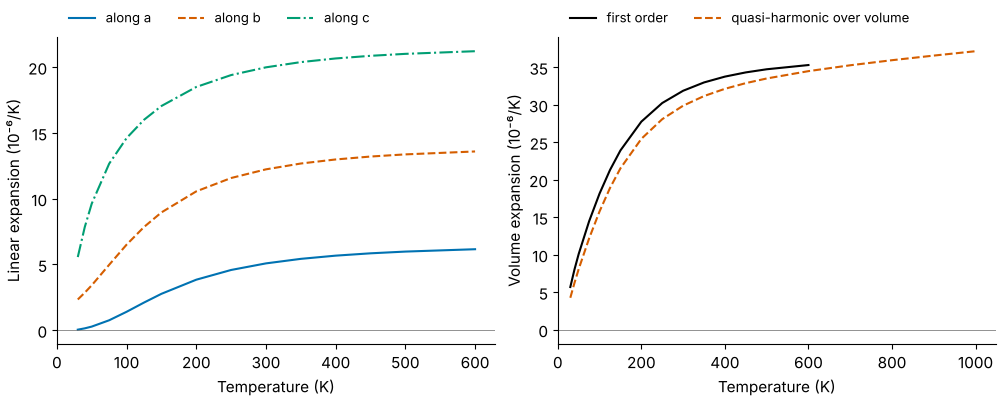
The coefficients of thermal expansion of S8, along the conventional cell's axes to first order (left) and of its volume (right). The first-order curves end before the strain from warming passes 1.7% in the mean or 3% in one direction. The quasi-harmonic curve ends where its least free energy leaves the volumes in the fit, or at 1,000 K.

#### The quasi-harmonic approximation over volume

At each of these volumes the cell's shape and the atoms were relaxed in the static potential, and the phonons were calculated again. Energies are in meV per atom, the static one being measured from the static minimum.

| Change (%) | Volume (Å³/atom) | Static energy | Static pressure (GPa) | Lowest mode (THz) | Mean (THz) | Phonons' free energy at 0 K | 300 K | 600 K | 900 K | In the fit |
| --- | --- | --- | --- | --- | --- | --- | --- | --- | --- | --- |
| 0.0 | 20.257 | 0.00 | 0.000 | 0.19 | 7.185 | 44.57 | −2.15 | −120.36 | −277.32 | yes |
| 1.0 | 20.460 | 0.27 | −0.419 | 0.19 | 7.131 | 44.23 | −2.77 | −121.47 | −278.94 | yes |
| 2.0 | 20.662 | 1.06 | −0.830 | 0.19 | 7.081 | 43.93 | −3.33 | −122.48 | −280.43 | yes |
| 3.5 | 20.966 | 3.17 | −1.382 | 0.20 | 7.007 | 43.47 | −4.28 | −124.21 | −282.97 | yes |
| 5.0 | 21.270 | 6.28 | −1.899 | 0.20 | 6.932 | 43.01 | −5.24 | −125.95 | −285.54 | yes |
| 7.0 | 21.675 | 11.84 | −2.465 | 0.62i | 6.827 | 42.36 | −6.04 | −126.83 | −286.32 | no |
| 9.5 | 22.181 | 20.63 | −3.111 | 0.19 | 6.741 | 41.82 | −7.42 | −129.88 | −291.30 | no |

The scan's 2 volumes below the static one aren't shown, and the fit uses 2 of them.

Modes that are imaginary or under 0.1 THz are left out of the sums, and take their entropy with them. So the fit uses the longest run of volumes round the static one in which a real lowest mode keeps a third of its frequency, the share that is left out changes by under 0.05%, the cell relaxed, and the results lie on smooth curves.

The static energy is fitted by a third-order Birch–Murnaghan curve, which gives the calculated pressures within 0.01 GPa, and the phonons' free energy by a parabola, which misses it at 300 K by at most 0.044 meV per atom. Their sum F is least at the equilibrium volume. There B = V·∂²F/∂V², α = (∂s/∂V)/B with s the entropy, and Cp = Cv + T·V·B·α².

| T (K) | Volume (Å³/atom) | B (GPa) | α volume (10⁻⁶/K) | The same to first order | Cp (J/(K mol of atoms)) |
| --- | --- | --- | --- | --- | --- |
| 0 | 20.3808 | 43.3 | 0.0 | 0.0 | 0.000 |
| 50 | 20.3840 | 43.2 | 8.1 | 10.1 | 6.093 |
| 75 | 20.3893 | 43.1 | 12.2 | 14.5 | 9.489 |
| 100 | 20.3964 | 43.0 | 15.8 | 18.2 | 12.304 |
| 125 | 20.4052 | 42.8 | 18.9 | 21.3 | 14.602 |
| 150 | 20.4155 | 42.7 | 21.5 | 23.9 | 16.456 |
| 200 | 20.4396 | 42.5 | 25.4 | 27.7 | 19.118 |
| 250 | 20.4673 | 42.2 | 28.1 | 30.2 | 20.824 |
| 300 | 20.4970 | 41.9 | 29.9 | 31.9 | 21.947 |
| 350 | 20.5282 | 41.6 | 31.2 | 33.0 | 22.717 |
| 400 | 20.5608 | 41.3 | 32.1 | 33.7 | 23.265 |
| 450 | 20.5942 | 41.0 | 32.9 | 34.3 | 23.670 |
| 500 | 20.6286 | 40.7 | 33.5 | 34.7 | 23.980 |
| 600 | 20.6987 | 40.1 | 34.5 | 35.3 | 24.421 |
| 700 | 20.7711 | 39.5 | 35.3 | none | 24.723 |
| 800 | 20.8452 | 38.9 | 35.9 | none | 24.949 |
| 900 | 20.9207 | 38.3 | 36.6 | none | 25.129 |
| 1000 | 20.9979 | 37.8 | 37.1 | none | 25.282 |

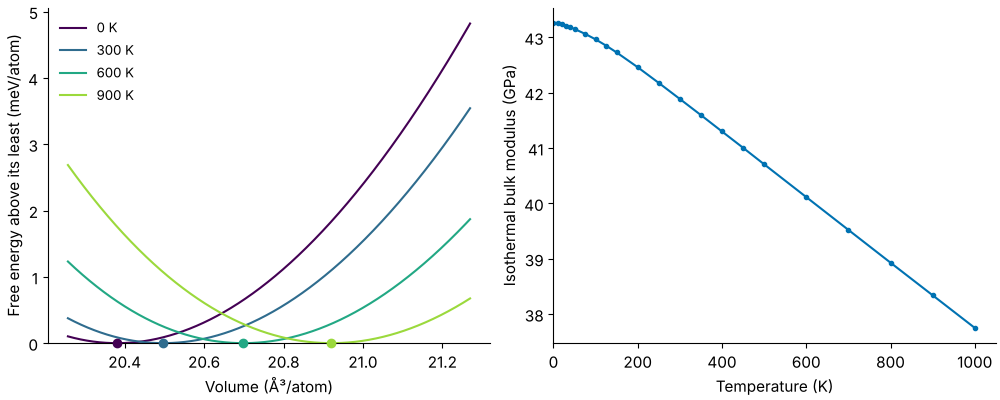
The fitted quasi-harmonic free energy of S8 against volume, each curve measured from its own lowest value, with a dot on each minimum that lies inside the range (left). The bulk modulus is the curvature at the minimum (right). Volumes below the static one aren't shown.

#### Error bars

The first-order calculation was repeated with a supercell of 126 atoms, a mesh of 8×6×4 and strains of ±1.0%. Its lowest mode is 0.62i THz. At 300 K the two runs give the following.

| Run | α along a (10⁻⁶/K) | along b | along c | α volume | γ = αBV/Cv | Static B (GPa) | Cp (J/(K mol of atoms)) | Entropy (J/(K mol of atoms)) |
| --- | --- | --- | --- | --- | --- | --- | --- | --- |
| Main | 5.08 | 12.23 | 19.98 | 31.86 | 0.77 | 43.11 | 21.98 | 29.22 |
| Repeated | 5.26 | 14.18 | 12.40 | 28.15 | 0.69 | 43.69 | 21.87 | 29.19 |

The fit over volume was repeated without an outer volume.

| Fit | B (GPa) | α volume (10⁻⁶/K) |
| --- | --- | --- |
| All volumes | 41.89 | 29.87 |
| Without the smallest | 41.49 | 29.75 |
| Without the largest | 42.80 | 28.77 |

| Value | Source | Arithmetic | Change |
| --- | --- | --- | --- |
| Volume expansion, first order (10⁻⁶/K) | supercell, mesh and strain | 28.15 − 31.86 | −3.71 |
| Volume expansion, first order (10⁻⁶/K) | the two theories | 29.87 − 31.86 | −1.99 |
| Volume expansion, quasi-harmonic over volume (10⁻⁶/K) | the two theories | 31.86 − 29.87 | 1.99 |
| Volume expansion, quasi-harmonic over volume (10⁻⁶/K) | the fit's range | 28.77 − 29.87 | −1.10 |
| Grüneisen parameter, αBV/Cv | supercell, mesh and strain | 0.69 − 0.77 | −0.08 |
| Grüneisen parameter, αBV/Cv | the two theories | −1.99 × 0.0242, which is BV/Cv in 10⁶ K | −0.05 |
| Cp (J/(K mol of atoms)) | supercell, mesh and strain | 21.87 − 21.98 | −0.11 |
| Cp (J/(K mol of atoms)) | the expansion's bar | 2 × 4.21/76.46 × 0.22, which is Cp − Cv; 76.46 is the sum of the principal expansions without their signs | 0.02 |
| Vibrational entropy (J/(K mol of atoms)) | supercell, mesh and strain | 29.19 − 29.22 | −0.03 |
| Static bulk modulus (GPa) | supercell, mesh and strain | 43.69 − 43.11 | 0.58 |
| Bulk modulus, quasi-harmonic over volume (GPa) | the fit's range | 42.80 − 41.89 | 0.91 |

A value's bar is the root of the sum of the squares of its changes, and at least one in the last place that is printed.

### The polymorph's values

| At 300 K | Value | Error bar | The bar covers |
| --- | --- | --- | --- |
| Volume expansion, first order (10⁻⁶/K) | 31.9 | ±4.2 | supercell, mesh and strain; the two theories |
| Volume expansion, quasi-harmonic over volume (10⁻⁶/K) | 29.9 | ±2.3 | the two theories; the fit's range |
| Grüneisen parameter, αBV/Cv | 0.77 | ±0.09 | supercell, mesh and strain; the two theories |
| Cp (J/(K mol of atoms)) | 21.98 | ±0.11 | supercell, mesh and strain; the expansion's bar |
| Vibrational entropy (J/(K mol of atoms)) | 29.22 | ±0.03 | supercell, mesh and strain |
| Static bulk modulus (GPa) | 43.1 | ±0.6 | supercell, mesh and strain |
| Bulk modulus, quasi-harmonic over volume (GPa) | 41.9 | ±0.9 | the fit's range |
| Cp (J/(g K)) | 0.304 | ±0.002 | supercell, mesh and strain; the expansion's bar |
| Debye temperature of the hot limit, from the mean square frequency (K) | 524 | not calculated | nothing |

The linear expansion of S8 at 300 K, to first order and in 10⁻⁶/K, is:

| Run | Along a | Along b | Along c | Least principal value | Middle | Greatest |
| --- | --- | --- | --- | --- | --- | --- |
| Main | 5.1 | 12.2 | 20.0 | −22.3 | 7.2 | 47.0 |
| Repeated with other settings | 5.3 | 14.2 | 12.4 | −1.7 | 12.1 | 17.8 |

No bar covers anharmonicity beyond the quasi-harmonic level or the functional's error. For these phonons DFT's structure of S8 was relaxed afresh in PET-MAD, which changed it by 1.4% in volume and up to 0.35 Å in an atom's place. The phonons are those of the result, which can differ from the search's structure too. No separate long-range electric term is added to the phonons, so the splitting of longitudinal from transverse optical modes is missing at Γ and rough near it. Values above room temperature assume that the phase survives.



## Powder patterns and thermal motion of polymorph S8

DFT here is VASP in r²SCAN+rVV10.

The potential here is PET-MAD (pet-mad-s v1.6.0), an open one that learned r²SCAN and covers these elements. It has no spin–orbit coupling, and no bar covers that. Po is given a mass of 208.98, and the heat and damage of radioactive decay are left out.

A powder pattern is how a laboratory would recognise the phase. The lines' places follow from the cell by Bragg's law, λ = 2d sin θ, and their strengths from the structure factor F = Σ f·exp(−2π² g·U·g)·exp(2πi g·r), summed over the atoms. Here g is the reciprocal vector of length 1/d, r an atom's place, U its tensor of mean square displacements, and f its scattering strength. For X-rays f starts at the atomic number and falls with sin θ/λ, and for neutrons it's a fixed length, which doesn't grow with the atomic number. Both come from standard tables for neutral, natural atoms. The wavelength is set to λ = 1.5406 Å (copper Kα₁) throughout.

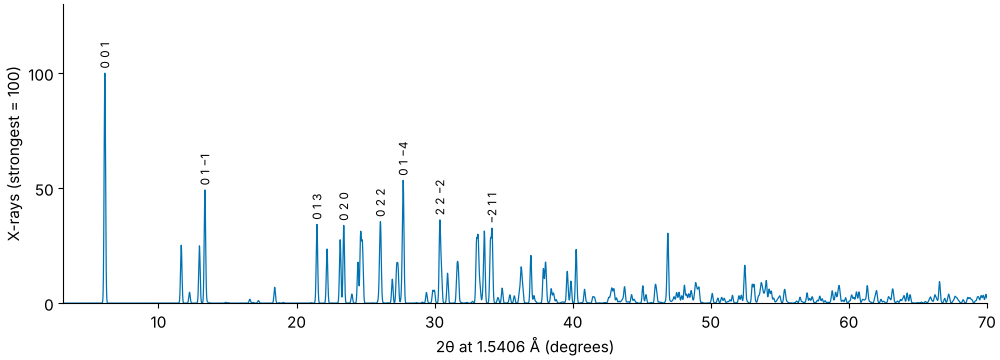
The calculated powder pattern of S8, for X-rays. Lines are given a full width of 0.12°, and some strong peaks are labelled, in the conventional cell of S8, by the reflection that adds the most at their top.

### Polymorph S8

DFT's static cell, in P1, has a = 7.724, b = 8.498 and c = 14.493 Å, with α = 83.6°, β = 82.4° and γ = 63.0°. The thermal strain comes from PET-MAD's phonons in twelve strained cells. To first order it is the elastic compliance times Σ E·γ/V, where E is a mode's energy with its zero-point part, γ its Grüneisen tensor and V the volume. At 300 K that gives 0.25%, 0.43% and 0.63% along a, b and c. The cell then has a = 7.743, b = 8.535 and c = 14.585 Å, with α = 84.6°, β = 82.2° and γ = 62.9°, which is 1.3% larger in volume. The fractional coordinates are left as DFT's.

#### Thermal motion

An atom of mass m has U = Σ E·e·e*/(m·ω²), averaged over the mesh's wave vectors and summed over the branches, where E is a mode's energy with its zero-point part and e the atom's part of its eigenvector. These come from PET-MAD's harmonic phonons, on a mesh of 10×8×4. A finite mesh misses a little of the longest waves' motion. At 300 K the distinct sites have the following, in Å², with B = 8π²U for the mean.

| Element and Wyckoff letter | x | y | z | Least U | Middle | Greatest | Mean U | B |
| --- | --- | --- | --- | --- | --- | --- | --- | --- |
| F a | 0.7060 | 0.5940 | 0.1916 | 0.0085 | 0.0103 | 0.0151 | 0.0113 | 0.89 |
| F a | 0.1514 | 0.1952 | 0.2956 | 0.0087 | 0.0095 | 0.0255 | 0.0146 | 1.15 |
| F a | 0.1064 | 0.1736 | 0.5189 | 0.0084 | 0.0143 | 0.0277 | 0.0168 | 1.32 |
| F a | 0.6194 | 0.1569 | 0.5008 | 0.0082 | 0.0151 | 0.0454 | 0.0229 | 1.81 |
| F a | 0.0666 | 0.9103 | 0.4067 | 0.0093 | 0.0139 | 0.0164 | 0.0132 | 1.04 |
| F a | 0.9992 | 0.5028 | 0.2906 | 0.0081 | 0.0098 | 0.0298 | 0.0159 | 1.25 |
| F a | 0.6672 | 0.5883 | 0.3554 | 0.0085 | 0.0114 | 0.0155 | 0.0118 | 0.93 |
| F a | 0.8481 | 0.9363 | 0.0264 | 0.0087 | 0.0171 | 0.0184 | 0.0147 | 1.16 |
| F a | 0.8457 | 0.2638 | 0.4106 | 0.0093 | 0.0161 | 0.0182 | 0.0145 | 1.15 |
| F a | 0.9019 | 0.0914 | 0.2621 | 0.0075 | 0.0121 | 0.0174 | 0.0123 | 0.97 |
| F a | 0.8712 | 0.8067 | 0.1949 | 0.0062 | 0.0100 | 0.0171 | 0.0111 | 0.88 |
| F a | 0.3414 | 0.8283 | 0.2719 | 0.0053 | 0.0152 | 0.0177 | 0.0128 | 1.01 |
| F a | 0.2507 | 0.5939 | 0.1915 | 0.0084 | 0.0109 | 0.0154 | 0.0116 | 0.91 |
| F a | 0.5412 | 0.9099 | 0.1361 | 0.0084 | 0.0128 | 0.0186 | 0.0133 | 1.05 |
| F a | 0.3385 | 0.1624 | 0.6424 | 0.0100 | 0.0162 | 0.0239 | 0.0167 | 1.32 |
| F a | 0.3301 | 0.2642 | 0.4108 | 0.0095 | 0.0156 | 0.0182 | 0.0144 | 1.14 |
| F a | 0.4677 | 0.9101 | 0.4069 | 0.0092 | 0.0138 | 0.0164 | 0.0131 | 1.04 |
| F a | 0.5660 | 0.3691 | 0.2902 | 0.0067 | 0.0131 | 0.0204 | 0.0134 | 1.06 |
| F a | 0.2140 | 0.5885 | 0.3553 | 0.0085 | 0.0115 | 0.0158 | 0.0119 | 0.94 |
| F a | 0.3357 | 0.9780 | 0.9957 | 0.0082 | 0.0133 | 0.0273 | 0.0163 | 1.29 |
| F a | 0.8226 | 0.1645 | 0.6416 | 0.0101 | 0.0168 | 0.0229 | 0.0166 | 1.31 |
| F a | 0.5217 | 0.0917 | 0.2623 | 0.0076 | 0.0122 | 0.0179 | 0.0126 | 0.99 |
| F a | 0.1272 | 0.9104 | 0.1358 | 0.0089 | 0.0131 | 0.0181 | 0.0134 | 1.06 |
| F a | 0.8194 | 0.8316 | 0.3549 | 0.0069 | 0.0101 | 0.0165 | 0.0112 | 0.88 |
| Zr a | 0.9011 | 0.9573 | 0.7635 | 0.0086 | 0.0108 | 0.0136 | 0.0110 | 0.87 |
| Zr a | 0.0783 | 0.8148 | 0.2723 | 0.0043 | 0.0061 | 0.0088 | 0.0064 | 0.51 |
| Zr a | 0.8481 | 0.3547 | 0.2694 | 0.0058 | 0.0059 | 0.0135 | 0.0084 | 0.67 |
| Zr a | 0.9158 | 0.0627 | 0.5167 | 0.0077 | 0.0086 | 0.0131 | 0.0098 | 0.78 |
| Zr a | 0.5496 | 0.0554 | 0.0110 | 0.0080 | 0.0089 | 0.0151 | 0.0106 | 0.84 |
| Zr a | 0.4054 | 0.9519 | 0.7643 | 0.0083 | 0.0102 | 0.0135 | 0.0107 | 0.84 |
| Zr a | 0.6179 | 0.8146 | 0.2726 | 0.0043 | 0.0061 | 0.0084 | 0.0063 | 0.49 |
| Zr a | 0.3087 | 0.3547 | 0.2697 | 0.0058 | 0.0061 | 0.0142 | 0.0087 | 0.69 |
| Zr a | 0.4093 | 0.0628 | 0.5171 | 0.0075 | 0.0088 | 0.0133 | 0.0099 | 0.78 |
| Zr a | 0.0366 | 0.0546 | 0.0101 | 0.0076 | 0.0107 | 0.0162 | 0.0115 | 0.91 |
| Po a | 0.1276 | 0.3500 | 0.0812 | 0.0109 | 0.0114 | 0.0147 | 0.0123 | 0.97 |
| Po a | 0.0011 | 0.2379 | 0.8189 | 0.0109 | 0.0119 | 0.0132 | 0.0120 | 0.95 |
| Po a | 0.7364 | 0.7380 | 0.8807 | 0.0093 | 0.0103 | 0.0165 | 0.0121 | 0.95 |
| Po a | 0.2750 | 0.7872 | 0.6183 | 0.0099 | 0.0114 | 0.0138 | 0.0117 | 0.93 |
| Po a | 0.6353 | 0.3488 | 0.0567 | 0.0124 | 0.0135 | 0.0285 | 0.0181 | 1.43 |
| Po a | 0.4974 | 0.2389 | 0.8209 | 0.0099 | 0.0125 | 0.0126 | 0.0117 | 0.92 |
| Po a | 0.2279 | 0.7399 | 0.8820 | 0.0092 | 0.0122 | 0.0175 | 0.0130 | 1.02 |
| Po a | 0.7782 | 0.7842 | 0.6110 | 0.0109 | 0.0118 | 0.0128 | 0.0118 | 0.93 |

| T (K) | Mean U of F | Mean U of Zr | Mean U of Po |
| --- | --- | --- | --- |
| 0 | 0.0039 | 0.0014 | 0.0013 |
| 100 | 0.0061 | 0.0035 | 0.0044 |
| 200 | 0.0099 | 0.0063 | 0.0086 |
| 300 | 0.0140 | 0.0093 | 0.0128 |
| 400 | 0.0183 | 0.0124 | 0.0171 |
| 600 | 0.0270 | 0.0184 | 0.0256 |
| 900 | 0.0402 | 0.0276 | 0.0383 |

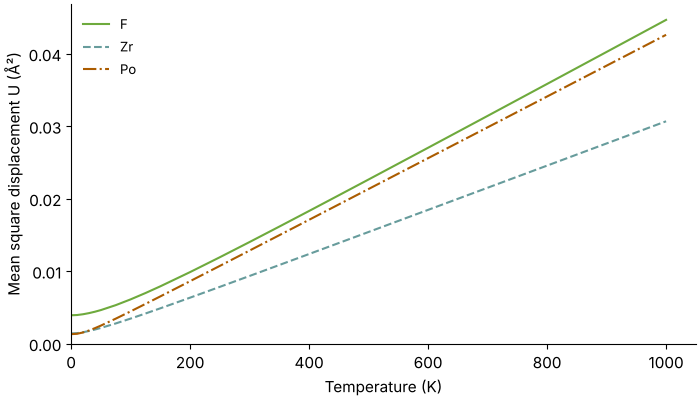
The harmonic mean square displacement along one direction in S8, averaged over directions and over each element's atoms. What remains at 0 K is zero-point motion.

#### The strongest X-ray line, worked through

For 0 0 1, d = 14.4402 Å, so 2θ = 6.12° and sin θ/λ = 0.0346 per Å. Each element's sum is over its atoms in the calculated cell of 42, and holds their phases and thermal factors.

| Element | f (electrons) | Sum, real part | Imaginary part |
| --- | --- | --- | --- |
| F | 8.91 | −5.160 | 13.171 |
| Zr | 39.42 | −0.344 | 1.890 |
| Po | 83.33 | 2.622 | −3.645 |

Adding f times each sum gives |F| = 194.4 electrons. The line's strength is |F|² times the number of equivalent reflections, 2, times the Lorentz and polarisation factor (1 + cos²2θ)/(sin²θ·cos θ) = 699.9.

#### Lines

From 2θ = 3.1° to 70°, 222 distinct reflections reach 1% of the strongest for X-rays. These are the 150 strongest. Reflections that overlap are listed apart.

| h k l | d (Å) | 2θ (°) | Equivalents | X-ray F (electrons) | X-ray strength (strongest = 100) |
| --- | --- | --- | --- | --- | --- |
| 0 0 1 | 14.4402 | 6.12 | 2 | 194.4 | 100.0 |
| 0 1 0 | 7.5903 | 11.65 | 2 | 186.6 | 25.2 |
| 0 0 2 | 7.2201 | 12.25 | 2 | 85.2 | 4.7 |
| 0 1 1 | 6.8219 | 12.97 | 2 | 205.5 | 24.6 |
| 0 1 −1 | 6.6200 | 13.36 | 2 | 299.8 | 49.2 |
| 0 0 3 | 4.8134 | 18.42 | 2 | 155.8 | 6.9 |
| 0 1 3 | 4.1337 | 21.48 | 2 | 406.3 | 34.2 |
| 0 1 −3 | 3.9995 | 22.21 | 2 | 348.7 | 23.5 |
| 2 1 1 | 3.8385 | 23.15 | 2 | 281.5 | 14.0 |
| 2 1 0 | 3.8356 | 23.17 | 2 | 280.9 | 13.9 |
| 0 2 0 | 3.7951 | 23.42 | 2 | 442.4 | 33.8 |
| 0 2 1 | 3.7038 | 24.01 | 2 | 146.5 | 3.5 |
| 0 2 −1 | 3.6380 | 24.45 | 2 | 335.5 | 17.8 |
| 0 0 4 | 3.6101 | 24.64 | 2 | 429.7 | 28.7 |
| 2 1 2 | 3.5954 | 24.74 | 2 | 309.3 | 14.7 |
| 2 1 −1 | 3.5883 | 24.79 | 2 | 304.8 | 14.2 |
| 2 2 0 | 3.4206 | 26.03 | 2 | 296.8 | 12.2 |
| 2 0 1 | 3.4149 | 26.07 | 2 | 300.0 | 12.4 |
| 0 2 2 | 3.4109 | 26.10 | 2 | 355.4 | 17.4 |
| 0 1 4 | 3.3072 | 26.94 | 2 | 283.9 | 10.4 |
| 2 2 2 | 3.2699 | 27.25 | 2 | 343.5 | 14.8 |
| 2 0 −1 | 3.2579 | 27.35 | 2 | 342.6 | 14.6 |
| 2 1 3 | 3.2201 | 27.68 | 2 | 356.0 | 15.4 |
| 0 1 −4 | 3.2150 | 27.73 | 2 | 499.3 | 30.2 |
| 2 1 −2 | 3.2117 | 27.75 | 2 | 351.7 | 14.9 |
| 0 2 3 | 3.0345 | 29.41 | 2 | 207.4 | 4.6 |
| 2 2 3 | 2.9889 | 29.87 | 2 | 225.6 | 5.3 |
| 2 0 −2 | 2.9770 | 29.99 | 2 | 227.1 | 5.3 |
| 2 0 3 | 2.9405 | 30.37 | 2 | 418.9 | 17.5 |
| 2 2 −2 | 2.9390 | 30.39 | 2 | 425.1 | 18.0 |
| 0 2 −3 | 2.9288 | 30.50 | 2 | 385.1 | 14.6 |
| 0 0 5 | 2.8880 | 30.94 | 2 | 368.6 | 13.0 |
| 2 1 4 | 2.8271 | 31.62 | 2 | 386.7 | 13.7 |
| 2 1 −3 | 2.8192 | 31.71 | 2 | 387.0 | 13.6 |
| 2 3 1 | 2.7092 | 33.04 | 2 | 549.9 | 25.1 |
| 2 −1 0 | 2.7005 | 33.15 | 2 | 547.9 | 24.8 |
| 2 3 0 | 2.6951 | 33.22 | 2 | 274.5 | 6.2 |
| 2 −1 1 | 2.6885 | 33.30 | 2 | 275.9 | 6.2 |
| 2 2 4 | 2.6731 | 33.50 | 2 | 209.0 | 3.5 |
| 0 1 −5 | 2.6671 | 33.57 | 2 | 234.0 | 4.4 |
| 0 2 4 | 2.6646 | 33.61 | 2 | 551.1 | 24.3 |
| 2 0 −3 | 2.6627 | 33.63 | 2 | 208.2 | 3.5 |
| 2 3 2 | 2.6315 | 34.04 | 2 | 557.6 | 24.2 |
| 2 0 4 | 2.6262 | 34.11 | 2 | 244.7 | 4.6 |
| 2 2 −3 | 2.6233 | 34.15 | 2 | 249.7 | 4.8 |
| −2 1 1 | 2.6217 | 34.17 | 2 | 555.8 | 23.8 |
| 0 2 −4 | 2.5693 | 34.89 | 2 | 292.9 | 6.3 |
| 0 3 0 | 2.5301 | 35.45 | 2 | 221.2 | 3.5 |
| 0 3 1 | 2.5077 | 35.78 | 2 | 204.7 | 2.9 |
| 2 3 3 | 2.4833 | 36.14 | 2 | 256.1 | 4.5 |
| 0 3 −1 | 2.4768 | 36.24 | 2 | 276.6 | 5.2 |
| 2 1 5 | 2.4740 | 36.28 | 2 | 316.0 | 6.8 |
| −2 1 2 | 2.4735 | 36.29 | 2 | 256.8 | 4.5 |
| 2 1 −4 | 2.4671 | 36.39 | 2 | 309.2 | 6.4 |
| 2 3 −2 | 2.4303 | 36.96 | 2 | 406.1 | 10.7 |
| 2 −1 3 | 2.4283 | 36.99 | 2 | 409.3 | 10.9 |
| 0 3 2 | 2.4154 | 37.19 | 2 | 224.6 | 3.2 |
| 2 2 5 | 2.3733 | 37.88 | 2 | 478.3 | 14.1 |
| 2 0 −4 | 2.3646 | 38.02 | 2 | 475.3 | 13.8 |
| 0 3 −2 | 2.3610 | 38.08 | 2 | 330.2 | 6.6 |
| 0 2 5 | 2.3397 | 38.44 | 2 | 316.7 | 6.0 |
| 2 0 5 | 2.3318 | 38.58 | 2 | 209.5 | 2.6 |
| 2 2 −4 | 2.3284 | 38.64 | 2 | 206.9 | 2.5 |
| 0 3 3 | 2.2740 | 39.60 | 2 | 467.7 | 12.2 |
| 0 1 −6 | 2.2704 | 39.67 | 2 | 233.5 | 3.0 |
| 0 2 −5 | 2.2589 | 39.88 | 2 | 417.3 | 9.6 |
| 2 3 −3 | 2.2387 | 40.25 | 2 | 465.0 | 11.6 |
| 2 −1 4 | 2.2384 | 40.26 | 2 | 466.3 | 11.7 |
| 0 3 −3 | 2.2067 | 40.86 | 2 | 331.5 | 5.7 |
| 2 1 6 | 2.1758 | 41.47 | 2 | 226.5 | 2.6 |
| 2 1 −5 | 2.1701 | 41.58 | 2 | 220.1 | 2.4 |
| 2 4 1 | 2.1200 | 42.61 | 2 | 224.8 | 2.4 |
| 2 −2 0 | 2.1140 | 42.74 | 2 | 230.6 | 2.5 |
| 2 2 6 | 2.1094 | 42.84 | 2 | 262.8 | 3.2 |
| 2 0 −5 | 2.1024 | 42.99 | 2 | 264.2 | 3.2 |
| 2 3 5 | 2.1015 | 43.01 | 2 | 212.4 | 2.1 |
| 0 2 6 | 2.0668 | 43.76 | 2 | 390.3 | 6.8 |
| 0 1 7 | 2.0093 | 45.08 | 2 | 424.8 | 7.5 |
| 0 2 −6 | 1.9998 | 45.31 | 2 | 294.9 | 3.6 |
| 0 1 −7 | 1.9726 | 45.97 | 2 | 362.2 | 5.2 |
| 2 4 −2 | 1.9704 | 46.03 | 2 | 285.5 | 3.2 |
| 2 −2 3 | 1.9679 | 46.09 | 2 | 284.3 | 3.2 |
| 0 3 5 | 1.9384 | 46.83 | 2 | 334.7 | 4.3 |
| 4 2 1 | 1.9357 | 46.90 | 2 | 863.7 | 28.5 |
| 2 4 4 | 1.9112 | 47.54 | 2 | 338.8 | 4.3 |
| −2 2 3 | 1.9047 | 47.71 | 2 | 342.5 | 4.3 |
| 0 4 0 | 1.8976 | 47.90 | 2 | 285.8 | 3.0 |
| 0 4 1 | 1.8903 | 48.10 | 2 | 458.2 | 7.6 |
| 2 2 7 | 1.8847 | 48.25 | 2 | 324.0 | 3.8 |
| 2 0 −6 | 1.8790 | 48.40 | 2 | 327.0 | 3.8 |
| 0 4 −1 | 1.8726 | 48.58 | 2 | 362.8 | 4.6 |
| 2 4 −3 | 1.8620 | 48.88 | 2 | 322.1 | 3.6 |
| 2 −2 4 | 1.8605 | 48.92 | 2 | 320.9 | 3.6 |
| 2 0 7 | 1.8552 | 49.07 | 2 | 309.0 | 3.3 |
| 2 2 −6 | 1.8522 | 49.15 | 2 | 308.3 | 3.3 |
| 0 4 2 | 1.8519 | 49.16 | 2 | 271.2 | 2.5 |
| 0 4 −2 | 1.8190 | 50.11 | 2 | 340.4 | 3.8 |
| 0 0 8 | 1.8050 | 50.52 | 2 | 253.7 | 2.1 |
| 0 1 8 | 1.7706 | 51.58 | 2 | 332.3 | 3.4 |
| 4 3 4 | 1.7557 | 52.05 | 2 | 325.9 | 3.2 |
| 4 1 −2 | 1.7503 | 52.22 | 2 | 336.0 | 3.4 |
| 0 4 −3 | 1.7438 | 52.43 | 2 | 424.3 | 5.3 |
| 4 1 4 | 1.7429 | 52.46 | 2 | 285.5 | 2.4 |
| 0 1 −8 | 1.7418 | 52.49 | 2 | 510.0 | 7.7 |
| 4 3 −2 | 1.7418 | 52.49 | 2 | 286.5 | 2.4 |
| 4 4 1 | 1.7264 | 53.00 | 2 | 350.2 | 3.5 |
| 2 1 8 | 1.7259 | 53.02 | 2 | 388.1 | 4.4 |
| 4 0 1 | 1.7224 | 53.13 | 2 | 351.5 | 3.6 |
| 2 1 −7 | 1.7220 | 53.15 | 2 | 385.5 | 4.3 |
| 0 3 −6 | 1.7129 | 53.45 | 2 | 285.9 | 2.3 |
| 4 2 5 | 1.7080 | 53.62 | 2 | 339.7 | 3.2 |
| 2 5 1 | 1.7063 | 53.67 | 2 | 284.7 | 2.3 |
| 0 4 4 | 1.7055 | 53.70 | 2 | 315.4 | 2.8 |
| 4 2 −3 | 1.7039 | 53.75 | 2 | 332.7 | 3.1 |
| 2 −3 0 | 1.7022 | 53.81 | 2 | 282.9 | 2.2 |
| 2 5 0 | 1.6995 | 53.91 | 2 | 352.2 | 3.4 |
| 2 −3 1 | 1.6959 | 54.03 | 2 | 351.4 | 3.4 |
| 2 2 8 | 1.6954 | 54.05 | 2 | 331.0 | 3.0 |
| 2 0 −7 | 1.6908 | 54.21 | 2 | 333.8 | 3.1 |
| 2 5 2 | 1.6896 | 54.25 | 2 | 343.0 | 3.2 |
| 4 4 3 | 1.6863 | 54.36 | 2 | 287.0 | 2.2 |
| −2 3 1 | 1.6851 | 54.40 | 2 | 341.0 | 3.2 |
| 4 0 −1 | 1.6807 | 54.56 | 2 | 276.9 | 2.1 |
| 4 1 5 | 1.6593 | 55.32 | 2 | 380.1 | 3.8 |
| 4 3 −3 | 1.6574 | 55.39 | 2 | 380.2 | 3.8 |
| 4 4 −2 | 1.6152 | 56.97 | 2 | 304.8 | 2.3 |
| 4 0 4 | 1.6145 | 56.99 | 2 | 308.4 | 2.3 |
| 4 4 5 | 1.5692 | 58.80 | 2 | 454.1 | 4.7 |
| 4 0 −3 | 1.5630 | 59.05 | 2 | 446.4 | 4.5 |
| 2 5 −3 | 1.5578 | 59.27 | 2 | 431.0 | 4.2 |
| 2 −3 4 | 1.5562 | 59.34 | 2 | 435.6 | 4.2 |
| 2 2 9 | 1.5360 | 60.20 | 2 | 329.1 | 2.3 |
| 2 0 −8 | 1.5322 | 60.36 | 2 | 325.1 | 2.3 |
| 2 5 5 | 1.5279 | 60.55 | 2 | 423.8 | 3.8 |
| −2 3 4 | 1.5235 | 60.74 | 2 | 421.3 | 3.8 |
| 2 −2 7 | 1.5102 | 61.34 | 2 | 415.8 | 3.6 |
| 2 4 −6 | 1.5100 | 61.35 | 2 | 414.7 | 3.6 |
| 0 3 8 | 1.4954 | 62.01 | 2 | 367.0 | 2.7 |
| 4 5 4 | 1.4768 | 62.88 | 2 | 354.8 | 2.5 |
| −4 1 2 | 1.4711 | 63.15 | 2 | 361.1 | 2.5 |
| 4 0 6 | 1.4702 | 63.19 | 2 | 345.3 | 2.3 |
| 4 4 −4 | 1.4695 | 63.23 | 2 | 333.1 | 2.2 |
| 2 5 6 | 1.4532 | 64.02 | 2 | 337.0 | 2.1 |
| −2 3 5 | 1.4491 | 64.22 | 2 | 333.1 | 2.1 |
| 2 4 8 | 1.4488 | 64.24 | 2 | 336.1 | 2.1 |
| 2 −2 8 | 1.4037 | 66.56 | 2 | 478.2 | 4.0 |
| 2 4 −7 | 1.4033 | 66.59 | 2 | 474.9 | 3.9 |
| 4 6 2 | 1.3546 | 69.31 | 2 | 364.1 | 2.1 |
| 2 4 9 | 1.3472 | 69.75 | 2 | 368.3 | 2.1 |
| −2 2 8 | 1.3436 | 69.96 | 2 | 363.8 | 2.1 |

### Limits

Texture, absorption, anomalous scattering and diffuse scattering are left out. The peaks' angles have no error bar, since PET-MAD's relaxed structure is too far from DFT's for their lines to be compared. For these phonons DFT's structure of S8 was relaxed afresh in PET-MAD, which changed it by 1.4% in volume and up to 0.35 Å in an atom's place. Only the thermal motion and expansion come from the result, which can differ from the search's structure too. No separate long-range electric term is added to the phonons, so the splitting of longitudinal from transverse optical modes is missing at Γ and rough near it. No neutron scattering length is tabulated for Po in pymatgen, so there is no neutron pattern.

## Local structure and the atoms' vibrations of polymorph S8

The potential here is PET-MAD (pet-mad-s v1.6.0), an open one that learned r²SCAN and covers these elements. It has no spin–orbit coupling, and no bar covers that. Po is given a mass of 208.98, and the heat and damage of radioactive decay are left out.

Total scattering and X-ray absorption fine structure see distances between atoms, blurred by vibration. Neighbours tend to move together, so the blur is less than their separate motions would give. For two atoms joined by the unit vector d, the mean square relative displacement is σ² = d·U₁·d + d·U₂·d − 2⟨(d·u₁)(d·u₂)⟩, where U is an atom's own mean square displacement and the last term is summed over all the phonons with their phases.

### Polymorph S8

The phonons are PET-MAD's, from a supercell of 336 atoms and a mesh of 10×8×4 wave vectors. Distances are those of its static structure, with no thermal expansion.

#### Near contacts

Each row is a set of contacts that symmetry makes equal, in the first shell of its two elements. Two elements are listed if their shortest distance is within 1.25 times the larger of their nearest-neighbour distances. A shell ends at the widest gap in their distances that begins within 1.35 times the shortest. σ² is in Å². The last column is the share of the two atoms' separate motion at 300 K that their moving together removes.

| Pair | Length (Å) | In the primitive cell | σ² at 20 K | σ² at 100 K | σ² at 200 K | σ² at 300 K | σ² at 450 K | σ² at 600 K | Correlation |
| --- | --- | --- | --- | --- | --- | --- | --- | --- | --- |
| F–F | 2.322 | 1 | 0.0037 | 0.0038 | 0.0041 | 0.0048 | 0.0061 | 0.0076 | 76% |
| F–F | 2.323 | 1 | 0.0039 | 0.0040 | 0.0044 | 0.0052 | 0.0067 | 0.0084 | 75% |
| F–F | 2.348 | 1 | 0.0040 | 0.0040 | 0.0045 | 0.0053 | 0.0069 | 0.0086 | 78% |
| F–F | 2.349 | 1 | 0.0040 | 0.0040 | 0.0044 | 0.0053 | 0.0068 | 0.0086 | 76% |
| F–F | 2.412 | 1 | 0.0047 | 0.0050 | 0.0060 | 0.0075 | 0.0102 | 0.0131 | 68% |
| F–F | 2.414 | 1 | 0.0047 | 0.0050 | 0.0060 | 0.0075 | 0.0102 | 0.0131 | 68% |
| F–F | 2.483 | 1 | 0.0054 | 0.0057 | 0.0070 | 0.0090 | 0.0125 | 0.0161 | 70% |
| F–F | 2.488 | 1 | 0.0054 | 0.0057 | 0.0071 | 0.0091 | 0.0126 | 0.0163 | 70% |
| F–F | 2.504 | 1 | 0.0053 | 0.0057 | 0.0073 | 0.0094 | 0.0130 | 0.0168 | 54% |
| F–F | 2.505 | 1 | 0.0054 | 0.0058 | 0.0073 | 0.0095 | 0.0132 | 0.0170 | 53% |
| F–F | 2.508 | 1 | 0.0051 | 0.0056 | 0.0070 | 0.0091 | 0.0125 | 0.0162 | 53% |
| F–F | 2.510 | 1 | 0.0051 | 0.0057 | 0.0073 | 0.0095 | 0.0132 | 0.0170 | 65% |
| F–F | 2.511 | 1 | 0.0051 | 0.0056 | 0.0073 | 0.0095 | 0.0131 | 0.0170 | 64% |
| F–F | 2.512 | 1 | 0.0052 | 0.0056 | 0.0071 | 0.0091 | 0.0126 | 0.0163 | 52% |
| F–F | 2.521 | 1 | 0.0050 | 0.0055 | 0.0071 | 0.0092 | 0.0128 | 0.0165 | 58% |
| F–F | 2.528 | 1 | 0.0050 | 0.0056 | 0.0072 | 0.0093 | 0.0128 | 0.0166 | 58% |
| F–F | 2.539 | 1 | 0.0053 | 0.0058 | 0.0074 | 0.0096 | 0.0134 | 0.0173 | 63% |
| F–F | 2.543 | 1 | 0.0053 | 0.0058 | 0.0075 | 0.0098 | 0.0136 | 0.0176 | 63% |
| F–F | 2.547 | 1 | 0.0056 | 0.0062 | 0.0080 | 0.0104 | 0.0145 | 0.0188 | 68% |
| F–F | 2.547 | 1 | 0.0056 | 0.0061 | 0.0079 | 0.0104 | 0.0144 | 0.0187 | 67% |
| F–F | 2.553 | 1 | 0.0059 | 0.0063 | 0.0081 | 0.0106 | 0.0148 | 0.0191 | 60% |
| F–F | 2.555 | 1 | 0.0059 | 0.0063 | 0.0081 | 0.0106 | 0.0148 | 0.0192 | 60% |
| F–F | 2.566 | 1 | 0.0054 | 0.0058 | 0.0073 | 0.0095 | 0.0131 | 0.0169 | 57% |
| F–F | 2.576 | 1 | 0.0055 | 0.0058 | 0.0074 | 0.0095 | 0.0132 | 0.0171 | 56% |
| F–F | 2.577 | 1 | 0.0054 | 0.0060 | 0.0078 | 0.0103 | 0.0143 | 0.0185 | 56% |
| F–F | 2.578 | 1 | 0.0055 | 0.0061 | 0.0079 | 0.0104 | 0.0145 | 0.0188 | 56% |
| F–F | 2.578 | 1 | 0.0051 | 0.0057 | 0.0074 | 0.0097 | 0.0134 | 0.0174 | 52% |
| F–F | 2.582 | 1 | 0.0051 | 0.0058 | 0.0075 | 0.0097 | 0.0135 | 0.0175 | 51% |
| F–F | 2.586 | 1 | 0.0058 | 0.0066 | 0.0090 | 0.0119 | 0.0168 | 0.0219 | 56% |
| F–F | 2.594 | 1 | 0.0053 | 0.0058 | 0.0075 | 0.0098 | 0.0136 | 0.0176 | 58% |
| F–F | 2.597 | 1 | 0.0058 | 0.0066 | 0.0090 | 0.0120 | 0.0168 | 0.0219 | 55% |
| F–F | 2.597 | 1 | 0.0053 | 0.0059 | 0.0076 | 0.0099 | 0.0137 | 0.0178 | 57% |
| F–F | 2.601 | 1 | 0.0055 | 0.0061 | 0.0081 | 0.0107 | 0.0149 | 0.0194 | 57% |
| F–F | 2.603 | 1 | 0.0056 | 0.0062 | 0.0082 | 0.0108 | 0.0151 | 0.0196 | 57% |
| F–F | 2.611 | 1 | 0.0060 | 0.0067 | 0.0091 | 0.0121 | 0.0170 | 0.0221 | 49% |
| F–F | 2.613 | 1 | 0.0060 | 0.0067 | 0.0090 | 0.0120 | 0.0168 | 0.0219 | 50% |
| F–F | 2.613 | 1 | 0.0056 | 0.0063 | 0.0083 | 0.0109 | 0.0153 | 0.0199 | 48% |
| F–F | 2.624 | 1 | 0.0057 | 0.0064 | 0.0086 | 0.0114 | 0.0160 | 0.0208 | 47% |
| F–F | 2.633 | 1 | 0.0070 | 0.0083 | 0.0119 | 0.0163 | 0.0234 | 0.0306 | 52% |
| F–F | 2.636 | 1 | 0.0060 | 0.0070 | 0.0096 | 0.0129 | 0.0182 | 0.0238 | 49% |
| F–F | 2.646 | 1 | 0.0059 | 0.0068 | 0.0094 | 0.0125 | 0.0177 | 0.0231 | 48% |
| F–F | 2.660 | 1 | 0.0063 | 0.0072 | 0.0100 | 0.0134 | 0.0190 | 0.0248 | 40% |
| F–F | 2.662 | 1 | 0.0063 | 0.0073 | 0.0101 | 0.0136 | 0.0193 | 0.0252 | 55% |
| F–F | 2.666 | 1 | 0.0063 | 0.0073 | 0.0101 | 0.0136 | 0.0192 | 0.0251 | 39% |
| F–F | 2.666 | 1 | 0.0063 | 0.0073 | 0.0101 | 0.0135 | 0.0192 | 0.0251 | 55% |
| F–F | 2.684 | 1 | 0.0065 | 0.0076 | 0.0109 | 0.0148 | 0.0211 | 0.0275 | 42% |
| F–F | 2.690 | 1 | 0.0072 | 0.0088 | 0.0130 | 0.0179 | 0.0257 | 0.0338 | 37% |
| F–F | 2.698 | 1 | 0.0064 | 0.0072 | 0.0100 | 0.0134 | 0.0190 | 0.0248 | 52% |
| F–F | 2.700 | 1 | 0.0064 | 0.0073 | 0.0100 | 0.0135 | 0.0192 | 0.0250 | 51% |
| F–F | 2.701 | 1 | 0.0061 | 0.0070 | 0.0097 | 0.0130 | 0.0184 | 0.0240 | 55% |
| F–F | 2.713 | 1 | 0.0062 | 0.0075 | 0.0107 | 0.0145 | 0.0207 | 0.0270 | 45% |
| F–F | 2.716 | 1 | 0.0061 | 0.0070 | 0.0097 | 0.0130 | 0.0185 | 0.0241 | 54% |
| F–F | 2.723 | 1 | 0.0062 | 0.0075 | 0.0107 | 0.0145 | 0.0207 | 0.0270 | 45% |
| F–F | 2.727 | 1 | 0.0066 | 0.0078 | 0.0112 | 0.0153 | 0.0218 | 0.0286 | 62% |
| F–F | 2.730 | 1 | 0.0067 | 0.0079 | 0.0114 | 0.0155 | 0.0222 | 0.0291 | 61% |
| F–F | 2.741 | 1 | 0.0064 | 0.0074 | 0.0103 | 0.0139 | 0.0197 | 0.0257 | 45% |
| F–F | 2.756 | 1 | 0.0064 | 0.0074 | 0.0103 | 0.0139 | 0.0197 | 0.0258 | 44% |
| F–F | 2.763 | 1 | 0.0064 | 0.0073 | 0.0102 | 0.0138 | 0.0196 | 0.0256 | 45% |
| F–F | 2.769 | 1 | 0.0064 | 0.0073 | 0.0102 | 0.0137 | 0.0195 | 0.0255 | 44% |
| F–F | 2.794 | 1 | 0.0065 | 0.0076 | 0.0107 | 0.0144 | 0.0205 | 0.0268 | 37% |
| F–F | 2.798 | 1 | 0.0067 | 0.0080 | 0.0114 | 0.0156 | 0.0223 | 0.0291 | 37% |
| F–F | 2.801 | 1 | 0.0067 | 0.0077 | 0.0108 | 0.0147 | 0.0210 | 0.0274 | 40% |
| F–F | 2.801 | 1 | 0.0067 | 0.0077 | 0.0109 | 0.0149 | 0.0212 | 0.0277 | 40% |
| F–F | 2.803 | 1 | 0.0065 | 0.0076 | 0.0107 | 0.0144 | 0.0205 | 0.0269 | 37% |
| F–F | 2.804 | 1 | 0.0070 | 0.0086 | 0.0125 | 0.0172 | 0.0247 | 0.0323 | 34% |
| F–F | 2.817 | 1 | 0.0068 | 0.0082 | 0.0118 | 0.0162 | 0.0232 | 0.0304 | 35% |
| F–F | 2.820 | 1 | 0.0071 | 0.0090 | 0.0133 | 0.0184 | 0.0265 | 0.0348 | 30% |
| F–F | 2.822 | 1 | 0.0062 | 0.0075 | 0.0107 | 0.0145 | 0.0207 | 0.0271 | 34% |
| F–F | 2.844 | 1 | 0.0077 | 0.0093 | 0.0139 | 0.0192 | 0.0277 | 0.0364 | 36% |
| F–F | 2.845 | 1 | 0.0063 | 0.0076 | 0.0108 | 0.0147 | 0.0210 | 0.0275 | 33% |
| Zr–F | 1.983 | 1 | 0.0020 | 0.0021 | 0.0022 | 0.0025 | 0.0031 | 0.0038 | 87% |
| Zr–F | 1.985 | 1 | 0.0021 | 0.0021 | 0.0023 | 0.0026 | 0.0033 | 0.0040 | 86% |
| Zr–F | 2.055 | 1 | 0.0024 | 0.0025 | 0.0028 | 0.0034 | 0.0045 | 0.0057 | 83% |
| Zr–F | 2.057 | 1 | 0.0024 | 0.0025 | 0.0028 | 0.0034 | 0.0045 | 0.0057 | 83% |
| Zr–F | 2.071 | 1 | 0.0027 | 0.0028 | 0.0032 | 0.0040 | 0.0053 | 0.0068 | 74% |
| Zr–F | 2.072 | 1 | 0.0027 | 0.0028 | 0.0033 | 0.0040 | 0.0054 | 0.0069 | 74% |
| Zr–F | 2.081 | 1 | 0.0024 | 0.0025 | 0.0029 | 0.0035 | 0.0046 | 0.0058 | 64% |
| Zr–F | 2.082 | 1 | 0.0024 | 0.0025 | 0.0029 | 0.0035 | 0.0046 | 0.0058 | 64% |
| Zr–F | 2.085 | 1 | 0.0028 | 0.0030 | 0.0036 | 0.0045 | 0.0061 | 0.0078 | 78% |
| Zr–F | 2.090 | 1 | 0.0025 | 0.0026 | 0.0031 | 0.0037 | 0.0050 | 0.0063 | 79% |
| Zr–F | 2.091 | 1 | 0.0025 | 0.0026 | 0.0031 | 0.0037 | 0.0050 | 0.0063 | 79% |
| Zr–F | 2.091 | 1 | 0.0028 | 0.0030 | 0.0035 | 0.0044 | 0.0060 | 0.0077 | 76% |
| Zr–F | 2.092 | 1 | 0.0026 | 0.0027 | 0.0031 | 0.0038 | 0.0051 | 0.0065 | 82% |
| Zr–F | 2.094 | 1 | 0.0026 | 0.0027 | 0.0032 | 0.0039 | 0.0052 | 0.0066 | 81% |
| Zr–F | 2.095 | 1 | 0.0027 | 0.0028 | 0.0033 | 0.0040 | 0.0054 | 0.0069 | 78% |
| Zr–F | 2.097 | 1 | 0.0026 | 0.0027 | 0.0031 | 0.0038 | 0.0050 | 0.0064 | 73% |
| Zr–F | 2.098 | 1 | 0.0026 | 0.0027 | 0.0031 | 0.0038 | 0.0051 | 0.0064 | 73% |
| Zr–F | 2.100 | 1 | 0.0026 | 0.0027 | 0.0032 | 0.0039 | 0.0052 | 0.0066 | 70% |
| Zr–F | 2.102 | 1 | 0.0026 | 0.0027 | 0.0032 | 0.0040 | 0.0053 | 0.0067 | 69% |
| Zr–F | 2.102 | 1 | 0.0026 | 0.0027 | 0.0032 | 0.0039 | 0.0052 | 0.0067 | 70% |
| Zr–F | 2.104 | 1 | 0.0027 | 0.0027 | 0.0032 | 0.0039 | 0.0052 | 0.0066 | 70% |
| Zr–F | 2.105 | 1 | 0.0027 | 0.0028 | 0.0032 | 0.0040 | 0.0053 | 0.0068 | 77% |
| Zr–F | 2.106 | 1 | 0.0027 | 0.0028 | 0.0033 | 0.0040 | 0.0054 | 0.0068 | 76% |
| Zr–F | 2.108 | 1 | 0.0028 | 0.0029 | 0.0034 | 0.0042 | 0.0056 | 0.0072 | 80% |
| Zr–F | 2.111 | 1 | 0.0028 | 0.0030 | 0.0037 | 0.0046 | 0.0063 | 0.0081 | 80% |
| Zr–F | 2.113 | 1 | 0.0028 | 0.0030 | 0.0035 | 0.0043 | 0.0058 | 0.0074 | 78% |
| Zr–F | 2.113 | 1 | 0.0028 | 0.0030 | 0.0037 | 0.0046 | 0.0063 | 0.0081 | 77% |
| Zr–F | 2.114 | 1 | 0.0029 | 0.0031 | 0.0038 | 0.0047 | 0.0065 | 0.0083 | 80% |
| Zr–F | 2.115 | 1 | 0.0028 | 0.0030 | 0.0037 | 0.0046 | 0.0063 | 0.0081 | 77% |
| Zr–F | 2.115 | 1 | 0.0027 | 0.0028 | 0.0033 | 0.0040 | 0.0054 | 0.0069 | 71% |
| Zr–F | 2.116 | 1 | 0.0027 | 0.0028 | 0.0033 | 0.0040 | 0.0054 | 0.0069 | 71% |
| Zr–F | 2.117 | 1 | 0.0028 | 0.0029 | 0.0035 | 0.0044 | 0.0059 | 0.0076 | 76% |
| Zr–F | 2.122 | 1 | 0.0029 | 0.0030 | 0.0035 | 0.0043 | 0.0059 | 0.0075 | 72% |
| Zr–F | 2.125 | 1 | 0.0029 | 0.0030 | 0.0035 | 0.0044 | 0.0060 | 0.0076 | 72% |
| Zr–F | 2.129 | 1 | 0.0028 | 0.0030 | 0.0036 | 0.0046 | 0.0062 | 0.0080 | 70% |
| Zr–F | 2.130 | 1 | 0.0029 | 0.0030 | 0.0037 | 0.0047 | 0.0063 | 0.0081 | 72% |
| Zr–F | 2.131 | 1 | 0.0029 | 0.0030 | 0.0037 | 0.0047 | 0.0064 | 0.0082 | 74% |
| Zr–F | 2.131 | 1 | 0.0029 | 0.0030 | 0.0036 | 0.0046 | 0.0062 | 0.0079 | 67% |
| Zr–F | 2.134 | 1 | 0.0029 | 0.0030 | 0.0037 | 0.0047 | 0.0064 | 0.0082 | 70% |
| Zr–F | 2.137 | 1 | 0.0029 | 0.0031 | 0.0037 | 0.0047 | 0.0063 | 0.0081 | 65% |
| Zr–F | 2.158 | 1 | 0.0032 | 0.0035 | 0.0044 | 0.0056 | 0.0078 | 0.0101 | 63% |
| Zr–F | 2.158 | 1 | 0.0032 | 0.0035 | 0.0044 | 0.0056 | 0.0078 | 0.0101 | 65% |
| Zr–F | 2.166 | 1 | 0.0030 | 0.0032 | 0.0040 | 0.0051 | 0.0070 | 0.0090 | 70% |
| Zr–F | 2.170 | 1 | 0.0030 | 0.0032 | 0.0040 | 0.0052 | 0.0071 | 0.0092 | 70% |
| Zr–F | 2.225 | 1 | 0.0038 | 0.0044 | 0.0059 | 0.0080 | 0.0113 | 0.0147 | 60% |
| Zr–F | 2.226 | 1 | 0.0038 | 0.0043 | 0.0059 | 0.0079 | 0.0112 | 0.0145 | 61% |
| Zr–F | 2.395 | 1 | 0.0049 | 0.0058 | 0.0086 | 0.0119 | 0.0171 | 0.0225 | 55% |
| Zr–F | 2.414 | 1 | 0.0045 | 0.0053 | 0.0075 | 0.0103 | 0.0148 | 0.0193 | 60% |
| Po–F | 3.134 | 1 | 0.0042 | 0.0050 | 0.0074 | 0.0101 | 0.0146 | 0.0192 | 66% |
| Po–F | 3.160 | 1 | 0.0040 | 0.0049 | 0.0071 | 0.0098 | 0.0142 | 0.0186 | 66% |
| Po–F | 3.172 | 1 | 0.0040 | 0.0054 | 0.0083 | 0.0117 | 0.0169 | 0.0222 | 51% |
| Po–F | 3.176 | 1 | 0.0044 | 0.0076 | 0.0127 | 0.0183 | 0.0268 | 0.0355 | 26% |
| Po–F | 3.198 | 1 | 0.0037 | 0.0043 | 0.0061 | 0.0082 | 0.0117 | 0.0154 | 74% |
| Po–F | 3.211 | 1 | 0.0039 | 0.0046 | 0.0066 | 0.0091 | 0.0130 | 0.0170 | 69% |
| Po–F | 3.214 | 1 | 0.0041 | 0.0058 | 0.0090 | 0.0127 | 0.0185 | 0.0243 | 51% |
| Po–F | 3.217 | 1 | 0.0044 | 0.0073 | 0.0121 | 0.0174 | 0.0255 | 0.0337 | 24% |
| Po–F | 3.226 | 1 | 0.0048 | 0.0069 | 0.0111 | 0.0158 | 0.0230 | 0.0304 | 34% |
| Po–F | 3.229 | 1 | 0.0043 | 0.0053 | 0.0080 | 0.0110 | 0.0160 | 0.0210 | 68% |
| Po–F | 3.254 | 1 | 0.0052 | 0.0070 | 0.0113 | 0.0160 | 0.0234 | 0.0310 | 57% |
| Po–F | 3.256 | 1 | 0.0049 | 0.0074 | 0.0120 | 0.0172 | 0.0252 | 0.0333 | 30% |
| Po–F | 3.269 | 1 | 0.0046 | 0.0062 | 0.0096 | 0.0136 | 0.0197 | 0.0260 | 51% |
| Po–F | 3.297 | 1 | 0.0041 | 0.0060 | 0.0097 | 0.0137 | 0.0199 | 0.0263 | 41% |
| Po–F | 3.311 | 1 | 0.0041 | 0.0061 | 0.0098 | 0.0139 | 0.0203 | 0.0268 | 40% |
| Po–F | 3.316 | 1 | 0.0047 | 0.0067 | 0.0106 | 0.0151 | 0.0220 | 0.0291 | 46% |
| Po–F | 3.326 | 1 | 0.0055 | 0.0081 | 0.0133 | 0.0190 | 0.0279 | 0.0369 | 57% |
| Po–F | 3.384 | 1 | 0.0044 | 0.0061 | 0.0096 | 0.0136 | 0.0198 | 0.0261 | 41% |
| Po–F | 3.386 | 1 | 0.0044 | 0.0060 | 0.0095 | 0.0133 | 0.0194 | 0.0256 | 41% |
| Po–F | 3.418 | 1 | 0.0051 | 0.0081 | 0.0137 | 0.0196 | 0.0288 | 0.0382 | 32% |
| Po–F | 3.427 | 1 | 0.0052 | 0.0083 | 0.0140 | 0.0201 | 0.0295 | 0.0391 | 28% |
| Po–F | 3.468 | 1 | 0.0047 | 0.0060 | 0.0093 | 0.0130 | 0.0189 | 0.0249 | 53% |
| Po–F | 3.481 | 1 | 0.0048 | 0.0061 | 0.0095 | 0.0133 | 0.0194 | 0.0255 | 53% |
| Po–F | 3.495 | 1 | 0.0043 | 0.0070 | 0.0116 | 0.0166 | 0.0243 | 0.0321 | 29% |
| Po–F | 3.530 | 1 | 0.0048 | 0.0064 | 0.0101 | 0.0142 | 0.0207 | 0.0273 | 55% |
| Po–F | 3.538 | 1 | 0.0048 | 0.0064 | 0.0102 | 0.0144 | 0.0209 | 0.0276 | 56% |
| Po–F | 3.655 | 1 | 0.0056 | 0.0104 | 0.0181 | 0.0263 | 0.0388 | 0.0515 | 33% |
| Po–F | 3.669 | 1 | 0.0058 | 0.0087 | 0.0145 | 0.0208 | 0.0306 | 0.0405 | 35% |
| Po–F | 3.682 | 1 | 0.0059 | 0.0090 | 0.0151 | 0.0218 | 0.0321 | 0.0425 | 31% |
| Po–F | 3.692 | 1 | 0.0055 | 0.0100 | 0.0174 | 0.0252 | 0.0372 | 0.0493 | 33% |
| Po–F | 3.694 | 1 | 0.0056 | 0.0086 | 0.0143 | 0.0206 | 0.0302 | 0.0400 | 25% |
| Po–F | 3.710 | 1 | 0.0055 | 0.0085 | 0.0142 | 0.0205 | 0.0301 | 0.0398 | 24% |
| Po–F | 3.717 | 1 | 0.0049 | 0.0071 | 0.0114 | 0.0163 | 0.0238 | 0.0315 | 36% |
| Po–F | 3.722 | 1 | 0.0049 | 0.0071 | 0.0115 | 0.0163 | 0.0239 | 0.0315 | 37% |
| Zr–Po | 2.924 | 1 | 0.0016 | 0.0021 | 0.0034 | 0.0048 | 0.0071 | 0.0093 | 76% |
| Zr–Po | 2.930 | 1 | 0.0016 | 0.0020 | 0.0032 | 0.0046 | 0.0067 | 0.0089 | 75% |
| Zr–Po | 2.950 | 1 | 0.0018 | 0.0026 | 0.0043 | 0.0061 | 0.0090 | 0.0119 | 76% |
| Zr–Po | 2.961 | 1 | 0.0018 | 0.0025 | 0.0042 | 0.0061 | 0.0090 | 0.0119 | 75% |
| Zr–Po | 3.009 | 1 | 0.0017 | 0.0024 | 0.0039 | 0.0056 | 0.0082 | 0.0108 | 75% |
| Zr–Po | 3.013 | 1 | 0.0019 | 0.0028 | 0.0046 | 0.0067 | 0.0099 | 0.0131 | 73% |
| Zr–Po | 3.017 | 1 | 0.0018 | 0.0025 | 0.0041 | 0.0058 | 0.0086 | 0.0114 | 69% |
| Zr–Po | 3.024 | 1 | 0.0017 | 0.0024 | 0.0040 | 0.0057 | 0.0083 | 0.0110 | 75% |
| Zr–Po | 3.036 | 1 | 0.0020 | 0.0031 | 0.0053 | 0.0077 | 0.0114 | 0.0152 | 70% |
| Zr–Po | 3.053 | 1 | 0.0019 | 0.0028 | 0.0047 | 0.0067 | 0.0099 | 0.0132 | 70% |
| Zr–Po | 3.061 | 1 | 0.0020 | 0.0033 | 0.0057 | 0.0082 | 0.0122 | 0.0162 | 63% |
| Zr–Po | 3.073 | 1 | 0.0020 | 0.0032 | 0.0056 | 0.0082 | 0.0121 | 0.0160 | 61% |
| Zr–Po | 3.088 | 1 | 0.0021 | 0.0033 | 0.0058 | 0.0085 | 0.0125 | 0.0166 | 61% |
| Zr–Po | 3.089 | 1 | 0.0020 | 0.0033 | 0.0058 | 0.0085 | 0.0125 | 0.0166 | 62% |
| Zr–Po | 3.090 | 1 | 0.0021 | 0.0034 | 0.0059 | 0.0087 | 0.0128 | 0.0170 | 64% |
| Zr–Po | 3.109 | 1 | 0.0022 | 0.0035 | 0.0061 | 0.0089 | 0.0132 | 0.0175 | 62% |
| Zr–Po | 3.112 | 1 | 0.0021 | 0.0033 | 0.0057 | 0.0083 | 0.0122 | 0.0162 | 64% |
| Zr–Po | 3.120 | 1 | 0.0020 | 0.0031 | 0.0052 | 0.0076 | 0.0112 | 0.0149 | 67% |
| Zr–Po | 3.122 | 1 | 0.0020 | 0.0032 | 0.0055 | 0.0080 | 0.0118 | 0.0156 | 66% |
| Zr–Po | 3.124 | 1 | 0.0020 | 0.0031 | 0.0054 | 0.0078 | 0.0116 | 0.0153 | 64% |
| Zr–Po | 3.143 | 1 | 0.0022 | 0.0039 | 0.0070 | 0.0103 | 0.0152 | 0.0202 | 54% |
| Zr–Po | 3.161 | 1 | 0.0022 | 0.0039 | 0.0070 | 0.0102 | 0.0152 | 0.0202 | 55% |
| Zr–Po | 3.200 | 1 | 0.0024 | 0.0043 | 0.0076 | 0.0112 | 0.0166 | 0.0221 | 64% |
| Zr–Po | 3.220 | 1 | 0.0023 | 0.0040 | 0.0072 | 0.0105 | 0.0156 | 0.0207 | 53% |
| Zr–Po | 3.245 | 1 | 0.0027 | 0.0052 | 0.0095 | 0.0140 | 0.0208 | 0.0276 | 53% |
| Zr–Po | 3.249 | 1 | 0.0024 | 0.0045 | 0.0081 | 0.0118 | 0.0176 | 0.0234 | 50% |
| Zr–Po | 3.618 | 1 | 0.0047 | 0.0144 | 0.0278 | 0.0415 | 0.0621 | 0.0827 | −16% |
| Zr–Po | 3.681 | 1 | 0.0042 | 0.0120 | 0.0231 | 0.0344 | 0.0514 | 0.0684 | −7% |
| Po–Po | 3.550 | 1 | 0.0024 | 0.0058 | 0.0110 | 0.0164 | 0.0245 | 0.0326 | 46% |
| Po–Po | 3.771 | 1 | 0.0019 | 0.0037 | 0.0069 | 0.0102 | 0.0153 | 0.0203 | 56% |
| Po–Po | 3.784 | 1 | 0.0017 | 0.0030 | 0.0055 | 0.0081 | 0.0120 | 0.0159 | 68% |
| Po–Po | 3.812 | 1 | 0.0021 | 0.0046 | 0.0086 | 0.0127 | 0.0190 | 0.0253 | 47% |
| Po–Po | 3.826 | 1 | 0.0018 | 0.0034 | 0.0063 | 0.0093 | 0.0139 | 0.0184 | 51% |
| Po–Po | 3.843 | 1 | 0.0021 | 0.0046 | 0.0087 | 0.0129 | 0.0192 | 0.0256 | 47% |
| Po–Po | 3.850 | 1 | 0.0022 | 0.0046 | 0.0087 | 0.0129 | 0.0192 | 0.0255 | 39% |
| Po–Po | 3.857 | 1 | 0.0022 | 0.0047 | 0.0088 | 0.0130 | 0.0194 | 0.0258 | 38% |
| Po–Po | 3.878 | 1 | 0.0022 | 0.0048 | 0.0090 | 0.0134 | 0.0200 | 0.0266 | 45% |
| Po–Po | 3.879 | 1 | 0.0018 | 0.0035 | 0.0064 | 0.0094 | 0.0141 | 0.0187 | 50% |
| Po–Po | 3.889 | 1 | 0.0022 | 0.0048 | 0.0090 | 0.0133 | 0.0198 | 0.0264 | 44% |
| Po–Po | 3.936 | 1 | 0.0025 | 0.0066 | 0.0126 | 0.0188 | 0.0281 | 0.0374 | 32% |
| Po–Po | 3.954 | 1 | 0.0019 | 0.0038 | 0.0070 | 0.0104 | 0.0154 | 0.0205 | 58% |
| Po–Po | 3.971 | 1 | 0.0024 | 0.0059 | 0.0113 | 0.0168 | 0.0250 | 0.0333 | 46% |
| Po–Po | 3.991 | 1 | 0.0026 | 0.0067 | 0.0129 | 0.0192 | 0.0286 | 0.0381 | 36% |
| Po–Po | 4.044 | 1 | 0.0026 | 0.0064 | 0.0122 | 0.0181 | 0.0271 | 0.0361 | 46% |
| Po–Po | 4.201 | 1 | 0.0024 | 0.0058 | 0.0111 | 0.0165 | 0.0246 | 0.0328 | 31% |
| Po–Po | 4.293 | 1 | 0.0025 | 0.0060 | 0.0114 | 0.0170 | 0.0254 | 0.0338 | 32% |
| Po–Po | 4.441 | 1 | 0.0021 | 0.0046 | 0.0087 | 0.0128 | 0.0191 | 0.0254 | 50% |

Where a shell is narrow, a measurement sees its thermal σ² and the static variance of its lengths added together. By kind, and split at any gap of over 0.2 Å, these are:

| Pair | Contacts in the primitive cell | Mean length (Å) | Static variance (Å²) | Thermal σ² at 20 K (Å²) | At 300 K | Range of lengths (Å) | Range of σ² at 300 K |
| --- | --- | --- | --- | --- | --- | --- | --- |
| F–F | 70 | 2.624 | 0.0167 | 0.0058 | 0.0119 | 2.322 to 2.845 | 0.0048 to 0.0192 |
| Zr–F | 48 | 2.121 | 0.0053 | 0.0028 | 0.0046 | 1.983 to 2.414 | 0.0025 to 0.0119 |
| Po–F | 34 | 3.401 | 0.0374 | 0.0047 | 0.0158 | 3.134 to 3.722 | 0.0082 to 0.0263 |
| Zr–Po from 2.92 Å | 26 | 3.082 | 0.0079 | 0.0020 | 0.0081 | 2.924 to 3.249 | 0.0046 to 0.0140 |
| Zr–Po from 3.62 Å | 2 | 3.649 | 0.0010 | 0.0044 | 0.0379 | 3.618 to 3.681 | 0.0344 to 0.0415 |
| Po–Po from 3.55 Å | 1 | 3.550 | 0.0000 | 0.0024 | 0.0164 | 3.550 to 3.550 | 0.0164 to 0.0164 |
| Po–Po from 3.77 Å | 18 | 3.957 | 0.0317 | 0.0022 | 0.0136 | 3.771 to 4.441 | 0.0081 to 0.0192 |

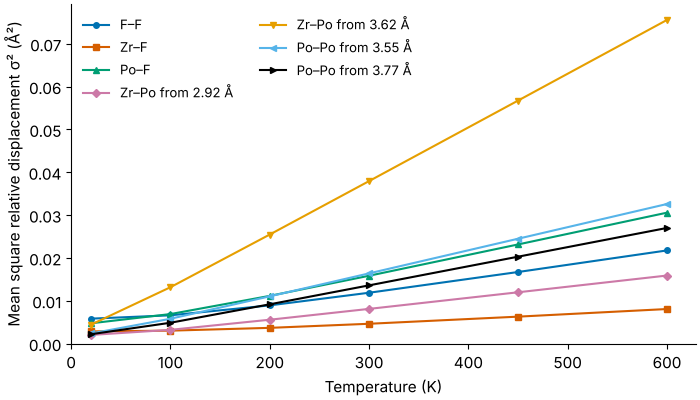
The mean σ² of each kind of near contact in S8. A stiff bond has a small value that rises slowly.

#### Pair distribution

Every pair within 13.5 Å adds a Gaussian of variance σ² at its distance. With ρᵢⱼ(r) the pairs of two elements per Å and per atom, each counted from both of its atoms, ρ the atoms per Å³ and w an element's weight, G(r) = Σ wᵢ·wⱼ·ρᵢⱼ(r)/(⟨w⟩²·r) − 4πr·ρ. Here ρ = 1/20.257. For X-rays w is taken as the atomic number. At 300 K, in 1/Å²:

| r (Å) | X-rays |
| --- | --- |
| 1.20 | −0.74 |
| 1.30 | −0.81 |
| 1.40 | −0.87 |
| 1.50 | −0.93 |
| 1.60 | −0.99 |
| 1.70 | −1.05 |
| 1.80 | −1.12 |
| 1.90 | −1.12 |
| 2.00 | −0.45 |
| 2.10 | 0.82 |
| 2.20 | −0.46 |
| 2.30 | −1.23 |
| 2.40 | −1.30 |
| 2.50 | −1.30 |
| 2.60 | −1.34 |
| 2.70 | −1.45 |
| 2.80 | −1.30 |
| 2.90 | 0.26 |
| 3.00 | 2.46 |
| 3.10 | 2.86 |
| 3.20 | 1.32 |
| 3.30 | −0.27 |
| 3.40 | −0.84 |
| 3.50 | −0.28 |
| 3.60 | −0.19 |
| 3.70 | 0.70 |
| 3.80 | 2.33 |
| 3.90 | 2.45 |
| 4.00 | 1.34 |
| 4.10 | 0.78 |
| 4.20 | −0.23 |
| 4.30 | −0.77 |
| 4.40 | −0.90 |
| 4.50 | −1.20 |
| 4.60 | −1.46 |
| 4.70 | −1.31 |
| 4.80 | −0.66 |
| 4.90 | 0.20 |
| 5.00 | 0.52 |
| 5.10 | 0.27 |
| 5.20 | 0.04 |
| 5.30 | 0.10 |
| 5.40 | 0.22 |
| 5.50 | 0.09 |
| 5.60 | −0.01 |
| 5.70 | 0.02 |
| 5.80 | 0.18 |
| 5.90 | 0.61 |
| 6.00 | 0.88 |
| 6.10 | 0.33 |
| 6.20 | −0.37 |
| 6.30 | −0.58 |
| 6.40 | −0.66 |
| 6.50 | −0.79 |
| 6.60 | −0.91 |
| 6.70 | −1.02 |
| 6.80 | −0.95 |
| 6.90 | −0.82 |
| 7.00 | −0.83 |
| 7.10 | −0.83 |
| 7.20 | −0.67 |
| 7.30 | −0.32 |
| 7.40 | 0.06 |
| 7.50 | 0.59 |
| 7.60 | 1.34 |
| 7.70 | 1.42 |
| 7.80 | 0.54 |
| 7.90 | −0.10 |
| 8.00 | −0.10 |

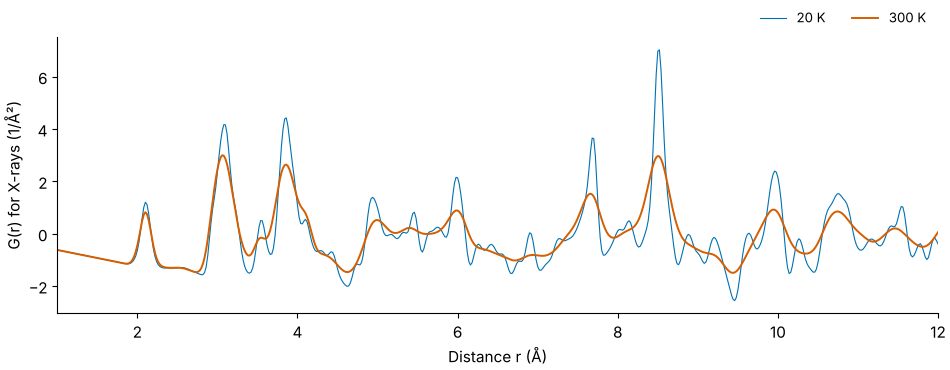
The reduced pair distribution function of S8 at 20 and 300 K, weighted for X-rays. The peaks' widths come from harmonic vibration alone, with no instrument's blur.

#### Kinetic energies and isotopes

An atom's kinetic energy K is half of its share of every mode's energy, and its mean force constant is its mass times its mean square angular frequency. K exceeds the classical 3kT/2 by an amount that, when hot, goes as the force constant over the mass, so among one element's sites the stiffest draws the heavy isotopes most. Modes too soft to count elsewhere are given their classical energy here. For a nominal isotope one unit heavier than the element's mean mass m, whether or not it has one, ln β = (K/kT − 3/2)/(m + 1), to first order in the mass. For the first site below at 300 K that is (47.309/25.852 − 1.5)/(19.00 + 1) = 16.50×10⁻³. Between two phases at equilibrium the difference of their 1000 ln β is the vibrational part of the fractionation, per thousand. In the heaviest elements the nucleus's size matters more.

| Element | Atoms | Nearest neighbour (Å) | K at 20 K (meV) | K at 300 K | K at 600 K | Force constant (N/m) | 1000 ln β at 300 K | At 600 K |
| --- | --- | --- | --- | --- | --- | --- | --- | --- |
| F | 1 | 2.106 | 30.238 | 47.309 | 82.026 | 137 | 16.50 | 4.32 |
| F | 1 | 2.158 | 29.757 | 47.015 | 81.858 | 132 | 15.93 | 4.16 |
| F | 1 | 2.092 | 29.383 | 47.035 | 81.880 | 132 | 15.97 | 4.18 |
| F | 1 | 2.090 | 27.956 | 46.814 | 81.786 | 130 | 15.54 | 4.09 |
| F | 1 | 2.055 | 27.581 | 46.268 | 81.489 | 121 | 14.49 | 3.80 |
| F | 1 | 2.129 | 31.191 | 48.206 | 82.530 | 153 | 18.24 | 4.81 |
| F | 1 | 2.071 | 30.007 | 47.221 | 81.984 | 136 | 16.33 | 4.28 |
| F | 1 | 2.108 | 27.333 | 45.750 | 81.172 | 110 | 13.48 | 3.50 |
| F | 1 | 2.111 | 28.007 | 46.228 | 81.446 | 119 | 14.41 | 3.76 |
| F | 1 | 2.098 | 28.823 | 46.729 | 81.726 | 128 | 15.38 | 4.03 |
| F | 1 | 2.100 | 31.987 | 48.428 | 82.648 | 156 | 18.66 | 4.92 |
| F | 1 | 2.081 | 28.155 | 46.715 | 81.749 | 129 | 15.35 | 4.05 |
| F | 1 | 2.105 | 30.293 | 47.354 | 82.051 | 138 | 16.59 | 4.35 |
| F | 1 | 2.091 | 27.369 | 46.037 | 81.353 | 116 | 14.04 | 3.67 |
| F | 1 | 1.983 | 27.560 | 46.568 | 81.681 | 127 | 15.07 | 3.99 |
| F | 1 | 2.113 | 27.987 | 46.214 | 81.438 | 119 | 14.38 | 3.75 |
| F | 1 | 2.057 | 27.691 | 46.304 | 81.508 | 121 | 14.56 | 3.82 |
| F | 1 | 2.102 | 27.475 | 46.100 | 81.389 | 117 | 14.16 | 3.71 |
| F | 1 | 2.072 | 29.944 | 47.195 | 81.970 | 135 | 16.28 | 4.27 |
| F | 1 | 2.095 | 26.900 | 45.747 | 81.184 | 111 | 13.48 | 3.51 |
| F | 1 | 1.985 | 27.017 | 46.287 | 81.526 | 122 | 14.52 | 3.84 |
| F | 1 | 2.097 | 28.846 | 46.755 | 81.741 | 128 | 15.43 | 4.05 |
| F | 1 | 2.085 | 27.483 | 46.099 | 81.387 | 117 | 14.16 | 3.71 |
| F | 1 | 2.131 | 30.380 | 47.460 | 82.113 | 140 | 16.79 | 4.41 |
| Zr | 1 | 2.395 | 14.959 | 40.890 | 78.624 | 155 | 0.89 | 0.22 |
| Zr | 1 | 2.072 | 22.766 | 44.089 | 80.309 | 403 | 2.23 | 0.58 |
| Zr | 1 | 2.098 | 20.309 | 43.200 | 79.843 | 335 | 1.85 | 0.48 |
| Zr | 1 | 1.985 | 19.506 | 43.211 | 79.871 | 340 | 1.86 | 0.49 |
| Zr | 1 | 2.091 | 16.214 | 41.643 | 79.026 | 215 | 1.20 | 0.31 |
| Zr | 1 | 2.414 | 15.475 | 41.026 | 78.693 | 165 | 0.94 | 0.24 |
| Zr | 1 | 2.071 | 22.771 | 44.088 | 80.309 | 403 | 2.23 | 0.58 |
| Zr | 1 | 2.097 | 20.194 | 43.166 | 79.826 | 332 | 1.84 | 0.48 |
| Zr | 1 | 1.983 | 19.517 | 43.223 | 79.878 | 341 | 1.86 | 0.49 |
| Zr | 1 | 2.085 | 15.965 | 41.558 | 78.982 | 208 | 1.17 | 0.30 |
| Po | 1 | 3.090 | 7.457 | 39.335 | 77.836 | 93 | not calculated | not calculated |
| Po | 1 | 3.053 | 7.488 | 39.326 | 77.831 | 91 | not calculated | not calculated |
| Po | 1 | 2.924 | 8.034 | 39.437 | 77.888 | 110 | not calculated | not calculated |
| Po | 1 | 3.073 | 7.785 | 39.381 | 77.859 | 101 | not calculated | not calculated |
| Po | 1 | 2.950 | 7.026 | 39.322 | 77.830 | 91 | not calculated | not calculated |
| Po | 1 | 3.013 | 7.965 | 39.401 | 77.869 | 104 | not calculated | not calculated |
| Po | 1 | 3.009 | 7.691 | 39.379 | 77.858 | 100 | not calculated | not calculated |
| Po | 1 | 3.061 | 7.503 | 39.336 | 77.836 | 93 | not calculated | not calculated |

### Limits

The motion is harmonic, so the peaks are symmetric. These values have no error bar of their own. For these phonons DFT's structure of S8 was relaxed afresh in PET-MAD, which changed it by 1.4% in volume and up to 0.35 Å in an atom's place. The phonons are those of the result, which can differ from the search's structure too. No separate long-range electric term is added to the phonons, so the splitting of longitudinal from transverse optical modes is missing at Γ and rough near it. The F–F shell has no clear end, as the next distance after 2.845 Å is 2.959 Å. A shell ends at the widest gap in its distances that begins within 1.35 times the shortest. For loose contacts a small change of structure can move that end far, so their counts and means can't be compared between polymorphs. The F–F contacts stop at 2.845 Å, and the next is at 2.959 Å. The Po–F contacts stop at 3.722 Å, and the next is at 3.897 Å. No neutron scattering length is tabulated for Po in pymatgen, so no G(r) is given for neutrons.

## Optical properties of Zr5Po4F12 in polymorph S8

It is one ordered structure, in space group P1.

#### Set-up

The cell has 42 atoms, and these vectors in Å, which fix the axes x, y and z and all fractional coordinates: a₁ = (7.7236, 0.0000, 0.0000); a₂ = (3.8580, 7.5723, 0.0000); a₃ = (1.9157, 0.8476, 14.3403). The ground state is that of r²SCAN+rVV10 in VASP, at 600 eV on a 3×3×2 mesh, with 432 valence electrons.

```
       N       E                     dE             d eps       ncg     rms          rms(c)
DAV:   1    -0.908931155719E+03   -0.90893E+03   -0.18767E+01  7384   0.170E+01    0.438E+00
DAV:   2    -0.908332190286E+03    0.59897E+00   -0.20328E+00  8656   0.114E+01    0.186E+00
DAV:   3    -0.908312916670E+03    0.19274E-01   -0.59715E-01  9080   0.297E+00    0.968E-01
DAV:   4    -0.908310728912E+03    0.21878E-02   -0.76718E-02  8832   0.158E+00    0.436E-01
DAV:   5    -0.908310759885E+03   -0.30973E-04   -0.17735E-02  9128   0.644E-01    0.132E-01
DAV:   6    -0.908311113147E+03   -0.35326E-03   -0.45535E-03  9168   0.329E-01    0.102E-01
DAV:   7    -0.908311074451E+03    0.38696E-04   -0.14809E-03  8376   0.198E-01    0.258E-02
DAV:   8    -0.908311090934E+03   -0.16484E-04   -0.21752E-04  5920   0.611E-02    0.114E-02
DAV:   9    -0.908311100737E+03   -0.98025E-05   -0.60167E-05  4904   0.410E-02
   1 F= -.90831110E+03 E0= -.90831110E+03  d E =-.129486E-48
```

Its density was then held while many empty bands were found on other meshes. ε₂ is the sum of the squared dipoles of all the vertical transitions at each energy, broadened by Gaussians of 0.1 eV, since tetrahedra need too much memory in so large a cell. This treats electrons and holes as independent, so it has no excitons, no local fields and no transitions that need a phonon. These are the optical run's main settings.

```
ENCUT = 600
NBANDS = 454
ISMEAR = 0
SIGMA = 0.1
METAGGA = R2SCAN
LUSE_VDW = True
BPARAM = 11.95
CPARAM = 0.0093
ICHARG = 11
LOPTICS = True
OMEGAMAX = 120
NEDOS = 12001
CSHIFT = 1e-06
```

#### Convergence

Both meshes are moved off Γ by half a step, along each axis that has more than one point. A point that lies right on a light band's edge gives that edge too much weight. Here the edge isn't at Γ, so the mesh whose least direct gap is nearer the true one may overshoot, and the other fall short.

On the 3×2×1 mesh VASP's real part begins with the static tensor:

```
  frequency dependent      REAL DIELECTRIC FUNCTION (independent particle, no local field effects) density-density
     E(ev)        X           Y           Z
    0.000000    8.610806    6.563377    7.485651
```

On the 4×3×2 mesh VASP's real part begins with the static tensor:

```
  frequency dependent      REAL DIELECTRIC FUNCTION (independent particle, no local field effects) density-density
     E(ev)        X           Y           Z
    0.000000    9.317663    6.652739    7.461286
```

| Mesh | Distinct points | Bands | Complete to (eV) | Least direct gap (eV) | ε₁(0) along x | Along y | Along z | Mean |
| --- | --- | --- | --- | --- | --- | --- | --- | --- |
| 3×2×1 | 3 | 464 | 22.53 | 1.042 | 8.607 | 6.561 | 7.482 | 7.550 |
| 4×3×2 | 12 | 464 | 22.56 | 0.887 | 9.308 | 6.649 | 7.456 | 7.805 |

A run is complete up to its top band's lowest level, measured from the valence top. VASP rounds the number of bands up to suit its processors, so two meshes can have unlike numbers. The finer mesh is the one used from here on. As a check, the static limit was also summed directly from the dipoles at the mesh's points, as ε = 1 + (8π e²/V) Σ w r²/ΔE, where r² is the squared dipole as a mean over x, y and z, with e² = 14.400 eV Å, V = 838.70 Å³ and w each point's weight with its spins. That gives 7.804, against 7.811 from VASP. Up to 20 eV, where both runs are complete, this sum is 7.343 on the coarser mesh and 7.599 on the finer. The table shows how this sum and the oscillator strengths build up with the transitions' energy.

| Up to (eV) | ε₁(0) so far | Electrons' worth of strength |
| --- | --- | --- |
| 1 | 1.280 | 0.15 |
| 2 | 2.522 | 2.17 |
| 3 | 3.939 | 7.47 |
| 4 | 5.053 | 15.81 |
| 5 | 5.783 | 24.60 |
| 6 | 6.175 | 31.76 |
| 7 | 6.401 | 37.51 |
| 8 | 6.639 | 45.69 |
| 10 | 7.092 | 67.76 |
| 12 | 7.376 | 88.30 |
| 14 | 7.475 | 98.27 |
| 16 | 7.533 | 106.14 |
| 18 | 7.570 | 112.67 |
| 20 | 7.599 | 118.97 |
| 22 | 7.625 | 125.89 |
| 24 | 7.649 | 133.75 |
| 26 | 7.672 | 142.62 |
| 28 | 7.693 | 151.87 |
| 30 | 7.709 | 159.71 |
| all | 7.804 | 238.10 |

A complete set of bands would give about the cell's 432 electrons, so 194 are missing, all in transitions above 22.56 eV. One electron's strength at the energy ΔE adds (4π e² ħ²/mV)/ΔE² = 1.64 eV²/ΔE² to the static permittivity. So the permittivity here is too low, by at most 194 × 1.64/22.56² = 0.63, and by less as far as those transitions lie higher.

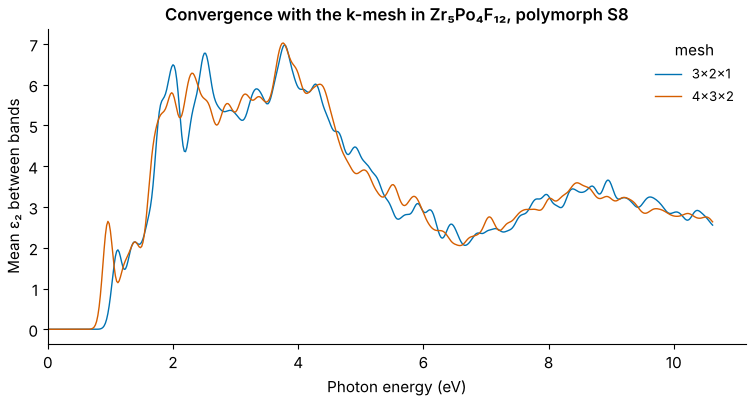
The mean ε₂ of transitions between bands on each k-mesh, as calculated, with no shift and no further smoothing.

#### The gap

The band edges were sought on the finer mesh and in a further run at the held density, at Γ and at the band edges' own points. These are VASP's levels in eV round the gap, where the edges and the least direct gap lie.

```
 k-point     2 :       0.0000    0.3333    0.0000
  band No.  band energies     occupation
    215       3.4942      2.00000
    216       3.5928      2.00000
    217       4.2355      0.00000
    218       4.5946      0.00000
 k-point     3 :       0.0000    0.3333    0.5000
  band No.  band energies     occupation
    215       3.5003      2.00000
    216       3.5812      2.00000
    217       4.2135      0.00000
    218       4.5891      0.00000
```

So r²SCAN+rVV10 has the valence top at (0, 0.333, 0) and the conduction bottom at (0, 0.333, 0.5), and its gap is 4.2135 − 3.5928 = 0.621 eV. The least direct gap is 0.632 eV, at (0, 0.333, 0.5).

A semilocal functional tends to make gaps too narrow, so the levels were calculated again in the hybrid HSE06. A gap needs fewer k-points than a spectrum does. It was run at 500 eV on a 3×2×1 mesh, with the band edges' own points added at no weight where the mesh lacks them. r²SCAN was run first with the same settings and no rVV10, to give the starting orbitals and a gap to compare with.

```
 k-point     3 :       0.0000    0.5000    0.0000
  band No.  band energies     occupation
    215       3.5447      2.00000
    216       3.6215      2.00000
    217       4.2606      0.00000
    218       4.6227      0.00000
 k-point     6 :       0.0000    0.3333    0.5000
  band No.  band energies     occupation
    215       3.5194      2.00000
    216       3.6021      2.00000
    217       4.2483      0.00000
    218       4.6228      0.00000
```

Its gap is 4.2483 − 3.6215 = 0.627 eV, and its least direct gap among these few points 0.639 eV. The hybrid then took these settings and cycles.

```
ENCUT = 500
NBANDS = 256
GGA = PE
LHFCALC = True
HFSCREEN = 0.20787
PRECFOCK = Fast
```

```
       N       E                     dE             d eps       ncg     rms          rms(c)
DAV:   1    -0.345653942598E+03   -0.34565E+03   -0.15444E+01  4416   0.128E+01    0.339E+00
DAV:   2    -0.345825166325E+03   -0.17122E+00   -0.96819E-01  5616   0.512E+00    0.284E+00
DAV:   3    -0.345833663489E+03   -0.84972E-02   -0.87802E-02  5576   0.172E+00    0.227E+00
DAV:   4    -0.345847596292E+03   -0.13933E-01   -0.34370E-02  4416   0.697E-01    0.179E+00
DAV:   5    -0.345858596072E+03   -0.11000E-01   -0.11561E-02  3792   0.413E-01    0.140E+00
DAV:   6    -0.345866346351E+03   -0.77503E-02   -0.53238E-03  3032   0.315E-01    0.110E+00
DAV:   7    -0.345871767046E+03   -0.54207E-02   -0.32357E-03  2616   0.264E-01    0.861E-01
DAV:   8    -0.345875885644E+03   -0.41186E-02   -0.29592E-03  2288   0.268E-01    0.685E-01
DAV:   9    -0.345878596713E+03   -0.27111E-02   -0.19651E-03  2264   0.232E-01    0.544E-01
DAV:  10    -0.345880518469E+03   -0.19218E-02   -0.15565E-03  2104   0.233E-01    0.431E-01
DAV:  11    -0.345881661861E+03   -0.11434E-02   -0.12300E-03  2072   0.212E-01    0.339E-01
DAV:  12    -0.345882478555E+03   -0.81669E-03   -0.12329E-03  2008   0.205E-01    0.272E-01
DAV:  13    -0.345882987923E+03   -0.50937E-03   -0.68067E-04  1880   0.179E-01    0.209E-01
DAV:  14    -0.345883376028E+03   -0.38811E-03   -0.82901E-04  1920   0.175E-01
   1 F= -.34588338E+03 E0= -.34588338E+03  d E =-.243157E-65
```

These are its levels at every point that was run.

```
 k-point     1 :       0.0000    0.0000    0.0000
  band No.  band energies     occupation
    215       3.3446      2.00000
    216       3.4750      2.00000
    217       4.4516      0.00000
    218       4.8843      0.00000
 k-point     2 :       0.3333    0.0000    0.0000
  band No.  band energies     occupation
    215       2.7877      2.00000
    216       3.0818      2.00000
    217       4.7987      0.00000
    218       4.9746      0.00000
 k-point     3 :       0.0000    0.5000    0.0000
  band No.  band energies     occupation
    215       3.4108      2.00000
    216       3.5038      2.00000
    217       4.4433      0.00000
    218       4.8726      0.00000
 k-point     4 :       0.3333    0.5000    0.0000
  band No.  band energies     occupation
    215       2.8433      2.00000
    216       3.0378      2.00000
    217       4.7934      0.00000
    218       4.9833      0.00000
 k-point     5 :       0.0000    0.3333    0.0000
  band No.  band energies     occupation
    215       3.3796      2.00000
    216       3.4951      2.00000
    217       4.4483      0.00000
    218       4.8788      0.00000
 k-point     6 :       0.0000    0.3333    0.5000
  band No.  band energies     occupation
    215       3.3873      2.00000
    216       3.4833      2.00000
    217       4.4240      0.00000
    218       4.8742      0.00000
```

The valence top lies at (0, 0.5, 0) and the conduction bottom at (0, 0.333, 0.5), so the gap is 4.4240 − 3.5038 = 0.920 eV. Among these points the least direct gap is 0.940 eV, at (0, 0.5, 0). At the same settings the hybrid thus changes the gap by +0.293 eV. Those settings, with no rVV10, a lower cutoff and fewer points, take the gap from r²SCAN+rVV10's 0.621 to 0.627 eV, which no error bar here covers. Against the gap of the spectrum's own bands, HSE06's lies 0.9202 − 0.6207 = 0.2995 eV higher. Moving all their empty levels up by that puts their least direct gap at 0.632 + 0.300 = 0.93 eV.

For an error bar both were run again on a 2×2×1 mesh. First r²SCAN, then HSE06:

```
 k-point     3 :       0.0000    0.5000    0.0000
  band No.  band energies     occupation
    215       3.5351      2.00000
    216       3.6169      2.00000
    217       4.2597      0.00000
    218       4.6207      0.00000
 k-point     6 :       0.0000    0.3333    0.5000
  band No.  band energies     occupation
    215       3.5103      2.00000
    216       3.5973      2.00000
    217       4.2479      0.00000
    218       4.6206      0.00000
```

```
 k-point     3 :       0.0000    0.5000    0.0000
  band No.  band energies     occupation
    215       3.3955      2.00000
    216       3.4869      2.00000
    217       4.4553      0.00000
    218       4.8724      0.00000
 k-point     6 :       0.0000    0.3333    0.5000
  band No.  band energies     occupation
    215       3.3722      2.00000
    216       3.4665      2.00000
    217       4.4363      0.00000
    218       4.8737      0.00000
```

Here the gaps are 4.2479 − 3.6169 = 0.631 eV and 4.4363 − 3.4869 = 0.949 eV, so the hybrid's change is +0.318 eV. HSE06's gaps on the two meshes differ by |0.9202 − 0.9494| = 0.0292 eV.

Heavy atoms' orbitals make up part of the band edges, so r²SCAN was also run with spinors and spin–orbit coupling, self-consistently on a 2×2×1 mesh with the band edges' own points added. Without the coupling it gave edges that are already printed above. These are the edges with it, where each level holds one electron.

```
 k-point     1 :       0.0000    0.0000    0.0000
  band No.  band energies     occupation
    429       3.5934      1.00000
    430       3.5934      1.00000
    431       3.9507      1.00000
    432       3.9507      1.00000
    433       4.3630      0.00000
    434       4.3630      0.00000
    435       4.6598      0.00000
    436       4.6598      0.00000
 k-point     6 :       0.0000    0.3333    0.5000
  band No.  band energies     occupation
    429       3.6855      1.00000
    430       3.7122      1.00000
    431       3.7952      1.00000
    432       3.8210      1.00000
    433       4.2904      0.00000
    434       4.3221      0.00000
    435       4.6412      0.00000
    436       4.6530      0.00000
```

The gap goes from 4.2479 − 3.6169 = 0.631 eV to 4.2904 − 3.9507 = 0.340 eV, a change of -0.291 eV. Added to HSE06's gap, that gives 0.63 eV. The spectrum below leaves the coupling out.

#### Which transitions are allowed

A transition's oscillator strength along an axis is f = ΔE |r|² / (ħ²/2m), with r the dipole between its two states, read from VASP's file WAVEDER. It is added up over degenerate levels, for one spin. ħ²/2m is 3.810 eV Å². Here and below, physical constants are CODATA's. V1 is the highest filled band and C1 the lowest empty one. Here a transition counts as allowed if f reaches 0.05 along some axis, as forbidden if it stays under 0.001, and as weak in between. These are the lowest at the points of the further run, among those from at most the 11 highest filled bands to at most the 7 lowest empty ones, with r²SCAN+rVV10's own energies.

At (-0.125, 0.5, 0.25):

| ΔE (eV) | From | To | r² along x, y, z (Å²) | f along x | f along y | f along z | Kind |
| --- | --- | --- | --- | --- | --- | --- | --- |
| 0.887 | V1 (Po p 66% and Zr d 27%) | C1 (Zr d 73% and Po p 14%) | 0.2551, 0.1449, 0.0301 | 0.0594 | 0.0338 | 0.0070 | allowed |
| 0.944 | V2 (Po p 61% and Zr d 29%) | C1 (Zr d 73% and Po p 14%) | 1.6324, 0.0120, 0.0812 | 0.4043 | 0.0030 | 0.0201 | allowed |
| 1.038 | V3 (Po p 64% and Zr d 29%) | C1 (Zr d 73% and Po p 14%) | 0.5048, 0.0440, 0.0015 | 0.1375 | 0.0120 | 0.0004 | allowed |
| 1.180 | V1 (Po p 66% and Zr d 27%) | C2 (Zr d 80%) | 0.0989, 0.0273, 0.0653 | 0.0306 | 0.0084 | 0.0202 | weak |
| 1.236 | V2 (Po p 61% and Zr d 29%) | C2 (Zr d 80%) | 0.2797, 0.0009, 0.0026 | 0.0908 | 0.0003 | 0.0009 | allowed |
| 1.277 | V4 (Po p 59% and Zr d 33%) | C1 (Zr d 73% and Po p 14%) | 0.0729, 0.1865, 0.0202 | 0.0244 | 0.0625 | 0.0068 | allowed |
| 1.330 | V3 (Po p 64% and Zr d 29%) | C2 (Zr d 80%) | 0.0361, 0.0774, 0.0070 | 0.0126 | 0.0270 | 0.0024 | weak |
| 1.331 | V5 (Po p 74% and Zr d 13%) | C1 (Zr d 73% and Po p 14%) | 0.0304, 0.6386, 0.0167 | 0.0106 | 0.2231 | 0.0058 | allowed |
| 1.350 | V1 (Po p 66% and Zr d 27%) | C3 (Zr d 86%) | 0.0324, 0.0585, 0.5322 | 0.0115 | 0.0207 | 0.1886 | allowed |
| 1.378 | V1 (Po p 66% and Zr d 27%) | C4 (Zr d 85%) | 0.0373, 0.0293, 0.0200 | 0.0135 | 0.0106 | 0.0072 | weak |
| 1.406 | V2 (Po p 61% and Zr d 29%) | C3 (Zr d 86%) | 0.1376, 0.0464, 0.1287 | 0.0508 | 0.0171 | 0.0475 | allowed |
| 1.434 | V2 (Po p 61% and Zr d 29%) | C4 (Zr d 85%) | 0.1186, 0.0281, 0.0258 | 0.0446 | 0.0106 | 0.0097 | weak |

At (0, 0.333, 0):

| ΔE (eV) | From | To | r² along x, y, z (Å²) | f along x | f along y | f along z | Kind |
| --- | --- | --- | --- | --- | --- | --- | --- |
| 0.643 | V1 (Po p 62% and Zr d 30%) | C1 (Zr d 71% and Po p 13%) | 17.4563, 0.0014, 0.0020 | 2.9447 | 0.0002 | 0.0003 | allowed |
| 0.741 | V2 (Po p 62% and Zr d 31%) | C1 (Zr d 71% and Po p 13%) | 1.8762, 0.0009, 0.0010 | 0.3650 | 0.0002 | 0.0002 | allowed |
| 1.002 | V1 (Po p 62% and Zr d 30%) | C2 (Zr d 79%) | 0.7003, 0.0015, 0.0003 | 0.1841 | 0.0004 | 0.0001 | allowed |
| 1.058 | V3 (Po p 62% and Zr d 31%) | C1 (Zr d 71% and Po p 13%) | 0.0535, 0.0008, 0.0002 | 0.0149 | 0.0002 | 0.0001 | weak |
| 1.083 | V4 (Po p 61% and Zr d 32%) | C1 (Zr d 71% and Po p 13%) | 0.5192, 0.0026, 0.0015 | 0.1476 | 0.0007 | 0.0004 | allowed |
| 1.100 | V2 (Po p 62% and Zr d 31%) | C2 (Zr d 79%) | 0.4085, 0.0008, 0.0059 | 0.1180 | 0.0002 | 0.0017 | allowed |
| 1.145 | V1 (Po p 62% and Zr d 30%) | C3 (Zr d 86%) | 0.0461, 0.0078, 0.4417 | 0.0138 | 0.0023 | 0.1328 | allowed |
| 1.210 | V1 (Po p 62% and Zr d 30%) | C4 (Zr d 85%) | 0.0968, 0.0096, 0.2016 | 0.0307 | 0.0031 | 0.0640 | allowed |
| 1.244 | V2 (Po p 62% and Zr d 31%) | C3 (Zr d 86%) | 0.0109, 0.0606, 0.2625 | 0.0036 | 0.0198 | 0.0857 | allowed |
| 1.301 | V5 (Po p 74% and Zr d 13%) | C1 (Zr d 71% and Po p 13%) | 0.0028, 0.5390, 0.0322 | 0.0010 | 0.1841 | 0.0110 | allowed |
| 1.309 | V2 (Po p 62% and Zr d 31%) | C4 (Zr d 85%) | 0.0198, 0.0823, 0.2258 | 0.0068 | 0.0283 | 0.0775 | allowed |
| 1.371 | V1 (Po p 62% and Zr d 30%) | C5 (Zr d 86%) | 0.0439, 0.0021, 0.0639 | 0.0158 | 0.0008 | 0.0230 | weak |

At (0, 0.333, 0.5):

| ΔE (eV) | From | To | r² along x, y, z (Å²) | f along x | f along y | f along z | Kind |
| --- | --- | --- | --- | --- | --- | --- | --- |
| 0.632 | V1 (Po p 64% and Zr d 28%) | C1 (Zr d 72% and Po p 12%) | 21.1482, 0.0020, 0.0017 | 3.5097 | 0.0003 | 0.0003 | allowed |
| 0.713 | V2 (Po p 60% and Zr d 33%) | C1 (Zr d 72% and Po p 12%) | 0.4244, 0.0002, 0.0009 | 0.0794 | 0.0000 | 0.0002 | allowed |
| 1.008 | V1 (Po p 64% and Zr d 28%) | C2 (Zr d 80% and F p 10%) | 0.8038, 0.0009, 0.0011 | 0.2126 | 0.0002 | 0.0003 | allowed |
| 1.035 | V3 (Po p 62% and Zr d 32%) | C1 (Zr d 72% and Po p 12%) | 0.1022, 0.0013, 0.0005 | 0.0278 | 0.0004 | 0.0001 | weak |
| 1.058 | V4 (Po p 61% and Zr d 32%) | C1 (Zr d 72% and Po p 12%) | 0.5768, 0.0029, 0.0011 | 0.1602 | 0.0008 | 0.0003 | allowed |
| 1.089 | V2 (Po p 60% and Zr d 33%) | C2 (Zr d 80% and F p 10%) | 0.2694, 0.0016, 0.0078 | 0.0770 | 0.0005 | 0.0022 | allowed |
| 1.166 | V1 (Po p 64% and Zr d 28%) | C3 (Zr d 86%) | 0.0475, 0.0127, 0.0109 | 0.0146 | 0.0039 | 0.0033 | weak |
| 1.226 | V1 (Po p 64% and Zr d 28%) | C4 (Zr d 85%) | 0.0704, 0.0138, 0.0164 | 0.0226 | 0.0044 | 0.0053 | weak |
| 1.247 | V2 (Po p 60% and Zr d 33%) | C3 (Zr d 86%) | 0.0084, 0.0536, 0.3392 | 0.0027 | 0.0175 | 0.1110 | allowed |
| 1.263 | V5 (Po p 74% and Zr d 13%) | C1 (Zr d 72% and Po p 12%) | 0.0032, 0.6174, 0.0495 | 0.0011 | 0.2046 | 0.0164 | allowed |
| 1.307 | V2 (Po p 60% and Zr d 33%) | C4 (Zr d 85%) | 0.0188, 0.1084, 0.4024 | 0.0065 | 0.0372 | 0.1380 | allowed |
| 1.381 | V1 (Po p 64% and Zr d 28%) | C5 (Zr d 86%) | 0.0099, 0.0013, 0.0283 | 0.0036 | 0.0005 | 0.0103 | weak |

At Γ:

| ΔE (eV) | From | To | r² along x, y, z (Å²) | f along x | f along y | f along z | Kind |
| --- | --- | --- | --- | --- | --- | --- | --- |
| 0.679 | V1 (Po p 61% and Zr d 31%) | C1 (Zr d 67% and Po p 15%) | 12.0700, 0.0158, 0.0046 | 2.1514 | 0.0028 | 0.0008 | allowed |
| 0.782 | V2 (Po p 71% and Zr d 21%) | C1 (Zr d 67% and Po p 15%) | 0.0820, 0.8468, 0.0530 | 0.0168 | 0.1738 | 0.0109 | allowed |
| 0.867 | V3 (Po p 66% and Zr d 27%) | C1 (Zr d 67% and Po p 15%) | 7.3091, 0.0003, 0.0012 | 1.6640 | 0.0001 | 0.0003 | allowed |
| 1.019 | V4 (Po p 54% and Zr d 40%) | C1 (Zr d 67% and Po p 15%) | 0.0329, 0.0000, 0.0003 | 0.0088 | 0.0000 | 0.0001 | weak |
| 1.024 | V1 (Po p 61% and Zr d 31%) | C2 (Zr d 80%) | 0.3147, 0.0255, 0.0000 | 0.0846 | 0.0069 | 0.0000 | allowed |
| 1.127 | V2 (Po p 71% and Zr d 21%) | C2 (Zr d 80%) | 0.0109, 0.6909, 0.0496 | 0.0032 | 0.2044 | 0.0147 | allowed |
| 1.139 | V1 (Po p 61% and Zr d 31%) | C3 (Zr d 87%) | 0.0103, 0.0008, 0.3215 | 0.0031 | 0.0002 | 0.0961 | allowed |
| 1.213 | V3 (Po p 66% and Zr d 27%) | C2 (Zr d 80%) | 1.1151, 0.0045, 0.0018 | 0.3549 | 0.0014 | 0.0006 | allowed |
| 1.216 | V1 (Po p 61% and Zr d 31%) | C4 (Zr d 86%) | 0.0400, 0.0151, 0.4246 | 0.0128 | 0.0048 | 0.1356 | allowed |
| 1.242 | V2 (Po p 71% and Zr d 21%) | C3 (Zr d 87%) | 0.0108, 0.0336, 0.0164 | 0.0035 | 0.0109 | 0.0053 | weak |
| 1.319 | V2 (Po p 71% and Zr d 21%) | C4 (Zr d 86%) | 0.0565, 0.0959, 0.0005 | 0.0196 | 0.0332 | 0.0002 | weak |
| 1.327 | V3 (Po p 66% and Zr d 27%) | C3 (Zr d 87%) | 0.0322, 0.0030, 0.0294 | 0.0112 | 0.0010 | 0.0103 | weak |

The lowest transition, at (0, 0.333, 0.5), goes from Po p 64% and Zr d 28% to Zr d 72% and Po p 12%. It is allowed, with f = 3.510 along x.

#### The spectrum

These are rows of VASP's imaginary part, every 0.1 eV and then every 0.5, on the 4×3×2 mesh, from just under the gap, before any shift.

```
  frequency dependent IMAGINARY DIELECTRIC FUNCTION (independent particle, no local field effects) density-density
     E(ev)      X         Y         Z
    0.400000    0.000000    0.000000    0.000000
    0.500000    0.000000    0.000000    0.000000
    0.600000    0.000104    0.000050    0.000016
    0.700000    0.020753    0.006597    0.003010
    0.800000    0.733744    0.132096    0.105159
    0.900000    4.760568    0.436564    0.644266
    1.000000    6.343138    0.313969    0.662153
    1.100000    3.054687    0.270694    0.286979
    1.200000    3.060468    0.863050    0.668261
    1.300000    2.468451    1.648019    1.562507
    1.400000    2.118103    1.493576    2.658311
    1.500000    2.591106    1.315852    2.226518
    1.600000    4.829547    2.217572    2.532212
    1.700000    7.997868    2.569649    3.615530
    1.800000    8.216605    2.444512    5.129025
    1.900000    7.778350    2.703843    6.011738
    2.000000    7.768929    2.683388    6.917824
    2.100000    6.270365    3.058348    6.145190
    2.200000    5.228086    4.696860    7.214740
    2.300000    5.813894    5.143662    7.759372
    2.400000    6.353869    4.770507    6.813697
    2.500000    6.921101    3.922333    6.171378
    2.600000    7.688592    2.926304    5.520621
    2.700000    6.670260    3.049667    5.308332
    2.800000    7.309979    3.782251    5.003923
    2.900000    8.319985    4.051398    4.217049
    3.000000    7.631725    3.768018    4.658512
    3.100000    7.302048    4.081003    5.773935
    3.200000    7.153532    4.490752    5.427945
    3.300000    6.915374    4.871782    5.062843
    3.400000    6.994365    4.857248    5.236754
    3.500000    6.947707    4.643478    5.201209
    3.600000    6.817944    5.591386    5.495214
    3.700000    7.357724    6.929642    6.212771
    3.800000    7.320041    7.312449    6.222543
    3.900000    6.848196    6.924446    5.865305
    4.000000    6.459027    6.982756    5.358646
    4.100000    6.365799    6.024067    5.042264
    4.200000    6.517601    5.887233    5.157095
    4.300000    6.469411    6.339461    5.202113
    4.400000    6.624055    6.162839    5.046598
    4.500000    5.849883    5.669271    4.843702
    4.600000    4.798045    5.302826    4.558106
    4.700000    4.115883    5.024619    4.019163
    4.800000    3.997704    4.537817    3.683293
    4.900000    3.508431    4.171725    3.837663
    5.000000    3.152119    4.402146    4.102475
    5.100000    3.273508    4.321793    4.039697
    5.200000    3.203036    3.862623    3.550137
    5.300000    3.041244    3.735424    3.076150
    5.400000    2.962546    3.834403    3.071582
    5.500000    3.170956    4.233862    3.226890
    5.600000    2.877198    3.824390    3.136802
    5.700000    2.582460    3.393254    3.135907
    5.800000    2.587036    3.784469    3.265821
    5.900000    2.391497    3.748645    3.406199
    6.000000    1.781143    3.418597    3.402814
    6.100000    1.721969    3.124913    2.878380
    6.200000    1.630368    3.001576    2.648224
    6.300000    1.645649    2.989906    2.567856
    6.400000    1.620326    2.913136    2.185311
    6.500000    1.464750    2.736546    2.078071
    6.600000    1.583386    2.420293    2.205962
    6.700000    1.714239    2.438416    2.458801
    6.800000    1.688836    2.630023    2.474725
    6.900000    1.556529    3.024244    2.468760
    7.000000    2.015975    3.351375    2.615544
    7.100000    2.256254    3.181491    2.686087
    7.200000    2.149496    2.662150    2.495829
    7.300000    2.031880    2.837082    2.767434
    7.400000    2.043722    2.925180    2.993436
    7.500000    2.331831    3.138930    2.908633
    7.600000    2.594037    3.283521    2.852192
    7.700000    3.008024    2.919969    2.941092
    7.800000    2.953419    2.707093    3.145965
    7.900000    2.730151    2.913565    3.217953
    8.000000    3.139367    3.157912    3.311839
    8.100000    3.192888    2.940715    3.304205
    8.200000    3.508611    2.933492    3.251369
    8.300000    3.787312    3.183507    3.113869
    8.400000    4.013547    3.385335    3.284659
    8.500000    4.213103    3.157241    3.352274
    8.600000    3.977001    3.047528    3.454976
    8.700000    3.650714    2.995121    3.472931
    8.800000    3.539878    2.811639    3.273797
    8.900000    3.492202    2.886811    3.358384
    9.000000    3.519607    2.958041    3.167529
    9.100000    3.452832    3.073086    2.952923
    9.200000    3.300236    3.250824    3.116387
    9.300000    3.164292    3.203913    3.183226
    9.400000    3.184425    3.075674    2.920024
    9.500000    2.981956    2.915217    2.724919
    9.600000    2.850977    3.035205    2.757899
    9.700000    2.808161    3.220614    2.819971
    9.800000    2.715784    3.391968    2.689410
    9.900000    2.526626    3.361798    2.651003
   10.000000    2.416453    3.250035    2.664727
   10.100000    2.418642    3.173688    2.748168
   10.200000    2.430095    3.255417    2.832013
   10.300000    2.348678    3.253721    2.771920
   10.400000    2.372706    3.048938    2.752499
   10.500000    2.580210    2.878263    2.806720
   10.600000    2.509512    2.668433    2.849341
   11.000000    2.462356    2.427430    2.768855
   11.500000    2.131515    2.148336    2.241272
   12.000000    1.601095    1.473225    1.734394
   12.500000    1.013941    1.192246    1.194248
   13.000000    0.839232    0.982349    0.913042
   13.500000    0.784755    0.896150    0.820359
   14.000000    0.690936    0.779692    0.692147
   14.500000    0.622716    0.674759    0.721838
   15.000000    0.671800    0.673071    0.691234
   15.500000    0.765404    0.658927    0.658277
   16.000000    0.632850    0.583674    0.596494
   16.500000    0.558726    0.528657    0.500949
   17.000000    0.467659    0.473201    0.495628
   17.500000    0.443215    0.484466    0.460687
   18.000000    0.449768    0.441311    0.435416
   18.500000    0.450715    0.442038    0.418156
   19.000000    0.445670    0.416876    0.415431
   19.500000    0.414771    0.431764    0.405391
   20.000000    0.435641    0.414188    0.411053
   20.500000    0.427670    0.397642    0.417649
   21.000000    0.437921    0.434723    0.438641
   21.500000    0.414083    0.417288    0.449473
   22.000000    0.426979    0.418282    0.428240
   22.500000    0.438990    0.414348    0.423329
```

Every transition under 30 eV was moved up by the 0.300 eV that brings the gap to HSE06's, with its dipole kept, and ε₁ was found again. That takes the mean static permittivity from 7.80 to 7.18, with principal values from 5.93 to 8.43.

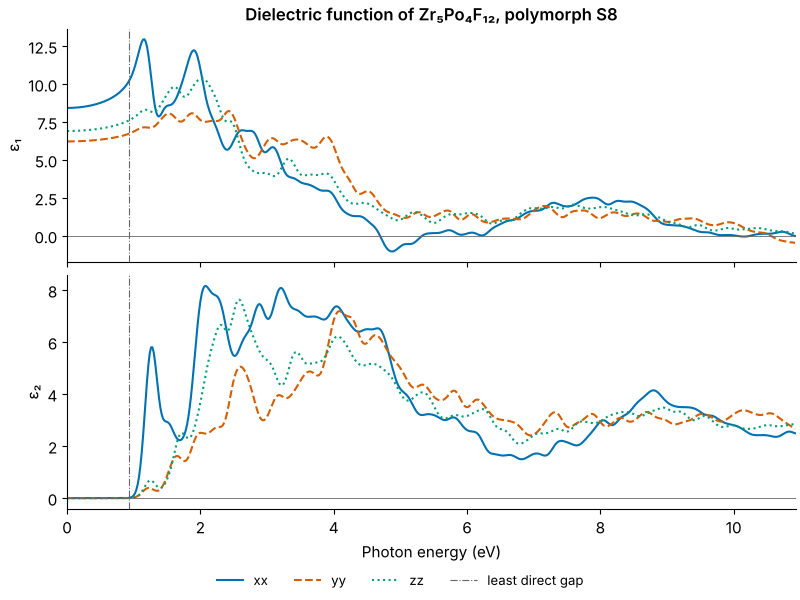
The real (top) and imaginary (bottom) diagonal parts of the dielectric tensor from independent transitions in r²SCAN+rVV10, moved up by 0.30 eV to HSE06's gap, smoothed by 0.05 eV.

The table gives the tensor that results, in the axes above, each value as a mean over 0.02 eV. The complex index is n + ik = √ε, the absorption coefficient is α = 4πk/λ, and the reflectance face on is |(√ε − 1)/(√ε + 1)|². In the table n, k and α are those of the mean of the tensor's diagonal, and R is the mean over its three principal polarisations.

| Energy (eV) | ε₁ xx | ε₁ yy | ε₁ zz | ε₁ xy | ε₁ xz | ε₁ yz | ε₂ xx | ε₂ yy | ε₂ zz | ε₂ xy | ε₂ xz | ε₂ yz | n | k | α (1/µm) | R (%) |
| --- | --- | --- | --- | --- | --- | --- | --- | --- | --- | --- | --- | --- | --- | --- | --- | --- |
| 0.0 | 8.43 | 6.22 | 6.90 | -0.02 | 0.03 | 0.53 | 0.00 | 0.00 | 0.00 | 0.00 | 0.00 | 0.00 | 2.680 | 0.000 | 0.00 | 20.7 |
| 0.1 | 8.44 | 6.22 | 6.91 | -0.02 | 0.03 | 0.53 | 0.00 | 0.00 | 0.00 | 0.00 | 0.00 | 0.00 | 2.682 | 0.000 | 0.00 | 20.7 |
| 0.2 | 8.47 | 6.24 | 6.93 | -0.02 | 0.03 | 0.54 | 0.00 | 0.00 | 0.00 | 0.00 | 0.00 | 0.00 | 2.686 | 0.000 | 0.00 | 20.8 |
| 0.3 | 8.54 | 6.26 | 6.96 | -0.02 | 0.03 | 0.54 | 0.00 | 0.00 | 0.00 | 0.00 | 0.00 | 0.00 | 2.693 | 0.000 | 0.00 | 20.9 |
| 0.4 | 8.63 | 6.29 | 7.01 | -0.03 | 0.03 | 0.55 | 0.00 | 0.00 | 0.00 | 0.00 | 0.00 | 0.00 | 2.704 | 0.000 | 0.00 | 21.0 |
| 0.5 | 8.76 | 6.34 | 7.07 | -0.03 | 0.03 | 0.56 | 0.00 | 0.00 | 0.00 | 0.00 | 0.00 | 0.00 | 2.718 | 0.000 | 0.00 | 21.2 |
| 0.6 | 8.93 | 6.39 | 7.14 | -0.03 | 0.04 | 0.57 | 0.00 | 0.00 | 0.00 | 0.00 | 0.00 | 0.00 | 2.737 | 0.000 | 0.00 | 21.4 |
| 0.7 | 9.16 | 6.47 | 7.24 | -0.04 | 0.04 | 0.58 | 0.00 | 0.00 | 0.00 | 0.00 | 0.00 | 0.00 | 2.761 | 0.000 | 0.00 | 21.7 |
| 0.8 | 9.48 | 6.56 | 7.37 | -0.05 | 0.05 | 0.59 | 0.00 | 0.00 | 0.00 | 0.00 | 0.00 | 0.00 | 2.793 | 0.000 | 0.00 | 22.1 |
| 0.9 | 9.96 | 6.68 | 7.53 | -0.06 | 0.06 | 0.60 | 0.00 | 0.00 | 0.00 | 0.00 | 0.00 | 0.00 | 2.838 | 0.000 | 0.00 | 22.7 |
| 1.0 | 10.80 | 6.86 | 7.77 | -0.11 | 0.08 | 0.61 | 0.02 | 0.01 | 0.00 | -0.01 | 0.00 | 0.00 | 2.911 | 0.002 | 0.02 | 23.5 |
| 1.1 | 12.63 | 7.13 | 8.16 | -0.19 | 0.15 | 0.59 | 0.79 | 0.14 | 0.11 | -0.12 | 0.03 | -0.04 | 3.051 | 0.057 | 0.63 | 25.1 |
| 1.2 | 13.21 | 7.15 | 8.38 | 0.02 | 0.13 | 0.65 | 4.86 | 0.44 | 0.65 | -0.32 | 0.21 | -0.20 | 3.112 | 0.319 | 3.88 | 26.3 |
| 1.3 | 8.45 | 7.12 | 8.03 | 0.19 | -0.10 | 0.95 | 6.24 | 0.31 | 0.65 | -0.08 | 0.20 | -0.20 | 2.836 | 0.423 | 5.58 | 24.6 |
| 1.4 | 7.77 | 7.63 | 8.57 | 0.06 | -0.08 | 1.05 | 2.98 | 0.26 | 0.29 | -0.02 | 0.02 | 0.03 | 2.834 | 0.207 | 2.94 | 23.4 |
| 1.5 | 8.70 | 8.11 | 9.34 | 0.11 | 0.00 | 1.00 | 3.06 | 0.83 | 0.66 | -0.09 | 0.11 | 0.08 | 2.963 | 0.256 | 3.88 | 25.0 |
| 1.6 | 8.62 | 7.95 | 9.99 | 0.18 | -0.16 | 1.19 | 2.48 | 1.62 | 1.56 | 0.07 | 0.12 | 0.10 | 2.992 | 0.316 | 5.12 | 25.3 |
| 1.7 | 9.73 | 7.37 | 9.38 | 0.00 | -0.18 | 1.14 | 2.14 | 1.57 | 2.72 | 0.12 | -0.10 | 0.35 | 2.993 | 0.358 | 6.16 | 25.3 |
| 1.8 | 11.21 | 7.88 | 9.06 | -0.04 | 0.04 | 1.15 | 2.58 | 1.33 | 2.19 | 0.02 | -0.16 | 0.20 | 3.081 | 0.330 | 6.03 | 26.2 |
| 1.9 | 12.63 | 8.18 | 10.00 | 0.01 | 0.13 | 1.40 | 4.91 | 2.22 | 2.54 | -0.02 | 0.00 | 0.29 | 3.243 | 0.497 | 9.57 | 28.5 |
| 2.0 | 11.11 | 7.55 | 10.42 | 0.05 | 0.08 | 1.72 | 7.94 | 2.57 | 3.61 | 0.02 | 0.17 | 0.39 | 3.199 | 0.735 | 14.91 | 29.1 |
| 2.1 | 8.55 | 7.50 | 10.25 | -0.01 | -0.14 | 2.05 | 8.22 | 2.43 | 5.11 | 0.07 | 0.11 | 1.07 | 3.081 | 0.853 | 18.15 | 28.8 |
| 2.2 | 7.62 | 7.62 | 9.42 | -0.09 | -0.09 | 1.72 | 7.76 | 2.69 | 6.02 | -0.02 | 0.04 | 1.80 | 3.009 | 0.913 | 20.35 | 28.6 |
| 2.3 | 6.32 | 7.51 | 8.18 | 0.05 | -0.19 | 0.99 | 7.71 | 2.69 | 6.90 | -0.09 | -0.02 | 2.09 | 2.887 | 0.999 | 23.29 | 28.6 |
| 2.4 | 5.45 | 8.36 | 7.37 | 0.05 | -0.04 | 0.83 | 6.32 | 3.10 | 6.17 | 0.02 | -0.20 | 1.66 | 2.813 | 0.924 | 22.48 | 27.4 |
| 2.5 | 6.28 | 7.94 | 7.64 | 0.03 | 0.09 | 1.08 | 5.25 | 4.69 | 7.19 | -0.05 | -0.09 | 2.32 | 2.876 | 0.992 | 25.14 | 27.9 |
| 2.6 | 7.08 | 6.61 | 5.66 | 0.13 | 0.15 | -0.06 | 5.87 | 5.18 | 7.80 | -0.01 | 0.00 | 2.83 | 2.780 | 1.130 | 29.77 | 28.7 |
| 2.7 | 6.82 | 5.52 | 4.60 | 0.14 | 0.09 | -0.74 | 6.31 | 4.74 | 6.83 | 0.13 | 0.15 | 2.15 | 2.633 | 1.132 | 30.98 | 27.7 |
| 2.8 | 7.05 | 4.98 | 4.22 | -0.05 | -0.13 | -1.00 | 6.93 | 3.88 | 6.16 | 0.21 | 0.18 | 1.75 | 2.574 | 1.099 | 31.18 | 26.9 |
| 2.9 | 5.76 | 5.45 | 4.10 | -0.11 | -0.20 | -1.03 | 7.72 | 2.94 | 5.53 | 0.02 | -0.05 | 1.12 | 2.502 | 1.078 | 31.68 | 26.0 |
| 3.0 | 5.44 | 6.30 | 4.18 | 0.02 | -0.03 | -0.77 | 6.65 | 3.06 | 5.32 | 0.04 | -0.15 | 0.79 | 2.511 | 0.997 | 30.33 | 25.4 |
| 3.1 | 6.05 | 6.52 | 3.82 | -0.06 | 0.06 | -0.41 | 7.34 | 3.79 | 5.00 | 0.17 | -0.04 | 0.68 | 2.563 | 1.050 | 32.98 | 26.0 |
| 3.2 | 4.93 | 5.98 | 4.26 | -0.22 | -0.03 | -0.21 | 8.32 | 4.02 | 4.18 | 0.07 | 0.00 | 0.91 | 2.503 | 1.100 | 35.66 | 25.7 |
| 3.3 | 3.83 | 6.12 | 5.23 | -0.20 | 0.03 | -0.29 | 7.59 | 3.76 | 4.65 | -0.12 | -0.10 | 1.19 | 2.491 | 1.071 | 35.81 | 26.0 |
| 3.4 | 3.86 | 6.34 | 4.80 | -0.02 | 0.13 | -0.75 | 7.25 | 4.09 | 5.72 | -0.17 | 0.04 | 1.17 | 2.508 | 1.134 | 39.07 | 27.1 |
| 3.5 | 3.48 | 6.35 | 3.92 | 0.00 | -0.05 | -0.71 | 7.17 | 4.52 | 5.47 | -0.03 | 0.12 | 0.69 | 2.441 | 1.172 | 41.57 | 26.9 |
| 3.6 | 3.43 | 6.05 | 4.04 | -0.08 | -0.10 | -0.36 | 6.94 | 4.88 | 5.09 | -0.11 | -0.03 | 0.77 | 2.421 | 1.164 | 42.46 | 26.3 |
| 3.7 | 3.24 | 5.69 | 4.01 | 0.09 | -0.01 | -0.42 | 7.00 | 4.83 | 5.24 | -0.14 | -0.07 | 0.99 | 2.393 | 1.188 | 44.57 | 26.5 |
| 3.8 | 2.95 | 6.15 | 4.02 | 0.00 | 0.02 | -0.46 | 6.92 | 4.62 | 5.20 | 0.07 | -0.02 | 1.10 | 2.393 | 1.165 | 44.87 | 26.5 |
| 3.9 | 3.03 | 6.70 | 4.18 | -0.15 | 0.00 | -0.73 | 6.83 | 5.65 | 5.53 | -0.23 | -0.08 | 1.38 | 2.472 | 1.214 | 48.00 | 27.7 |
| 4.0 | 2.73 | 5.99 | 3.72 | 0.32 | 0.16 | -1.28 | 7.39 | 6.96 | 6.21 | -0.27 | -0.02 | 1.21 | 2.465 | 1.390 | 56.36 | 30.0 |
| 4.1 | 1.81 | 4.61 | 2.88 | 0.28 | 0.08 | -1.38 | 7.32 | 7.28 | 6.21 | 0.20 | 0.16 | 0.79 | 2.313 | 1.500 | 62.32 | 30.7 |
| 4.2 | 1.45 | 3.96 | 2.29 | 0.00 | -0.11 | -1.47 | 6.83 | 6.93 | 5.86 | 0.16 | 0.18 | 0.60 | 2.190 | 1.493 | 63.55 | 30.2 |
| 4.3 | 1.26 | 3.11 | 2.08 | 0.01 | -0.20 | -1.47 | 6.48 | 6.97 | 5.36 | 0.09 | -0.03 | 0.08 | 2.095 | 1.497 | 65.24 | 29.8 |
| 4.4 | 1.35 | 2.65 | 2.15 | -0.06 | -0.03 | -0.92 | 6.37 | 6.03 | 5.07 | 0.08 | -0.15 | -0.06 | 2.027 | 1.435 | 64.01 | 28.1 |
| 4.5 | 1.01 | 3.04 | 2.18 | -0.03 | 0.05 | -0.83 | 6.54 | 5.89 | 5.14 | 0.03 | -0.02 | 0.29 | 2.036 | 1.438 | 65.61 | 28.3 |
| 4.6 | 0.68 | 2.69 | 1.92 | -0.09 | -0.02 | -1.15 | 6.46 | 6.33 | 5.18 | 0.01 | 0.01 | 0.29 | 2.001 | 1.496 | 69.76 | 29.4 |
| 4.7 | -0.01 | 1.97 | 1.58 | -0.02 | -0.03 | -1.18 | 6.61 | 6.17 | 5.06 | -0.12 | -0.06 | -0.03 | 1.903 | 1.562 | 74.42 | 30.6 |
| 4.8 | -0.94 | 1.55 | 1.36 | 0.14 | 0.06 | -1.02 | 5.85 | 5.68 | 4.84 | -0.02 | -0.05 | -0.23 | 1.753 | 1.556 | 75.68 | 30.8 |
| 4.9 | -1.09 | 1.46 | 1.05 | 0.04 | 0.03 | -0.80 | 4.78 | 5.31 | 4.55 | 0.15 | 0.03 | -0.24 | 1.639 | 1.488 | 73.90 | 29.9 |
| 5.0 | -0.65 | 1.25 | 1.00 | -0.12 | -0.02 | -0.76 | 4.12 | 5.02 | 4.00 | 0.08 | 0.00 | -0.17 | 1.572 | 1.393 | 70.61 | 27.6 |
| 5.1 | -0.52 | 1.13 | 1.37 | -0.11 | 0.01 | -0.70 | 4.00 | 4.54 | 3.70 | -0.05 | -0.04 | -0.22 | 1.548 | 1.318 | 68.10 | 25.8 |
| 5.2 | -0.55 | 1.47 | 1.62 | -0.01 | 0.04 | -0.60 | 3.49 | 4.16 | 3.85 | -0.07 | 0.02 | -0.18 | 1.545 | 1.242 | 65.44 | 24.6 |
| 5.3 | -0.05 | 1.60 | 1.44 | 0.00 | -0.04 | -0.58 | 3.14 | 4.39 | 4.09 | -0.05 | 0.04 | -0.12 | 1.581 | 1.226 | 65.84 | 23.6 |
| 5.4 | 0.16 | 1.24 | 1.06 | 0.03 | -0.05 | -0.56 | 3.25 | 4.30 | 4.03 | -0.05 | -0.06 | -0.09 | 1.544 | 1.250 | 68.43 | 23.7 |
| 5.5 | 0.18 | 1.26 | 0.77 | 0.06 | 0.04 | -0.58 | 3.21 | 3.86 | 3.55 | -0.03 | -0.08 | 0.10 | 1.475 | 1.199 | 66.86 | 22.6 |
| 5.6 | 0.18 | 1.50 | 1.04 | 0.06 | 0.08 | -0.96 | 3.06 | 3.74 | 3.08 | 0.04 | -0.01 | 0.07 | 1.469 | 1.120 | 63.56 | 21.4 |
| 5.7 | 0.39 | 1.73 | 1.38 | -0.02 | 0.04 | -0.97 | 2.97 | 3.85 | 3.06 | 0.04 | 0.03 | -0.33 | 1.528 | 1.079 | 62.32 | 20.3 |
| 5.8 | 0.30 | 1.46 | 1.45 | -0.01 | 0.03 | -0.69 | 3.17 | 4.25 | 3.21 | -0.01 | 0.03 | -0.44 | 1.545 | 1.148 | 67.46 | 21.4 |
| 5.9 | 0.02 | 0.94 | 1.38 | 0.00 | 0.01 | -0.64 | 2.89 | 3.81 | 3.15 | 0.01 | 0.03 | -0.23 | 1.441 | 1.139 | 68.12 | 21.5 |
| 6.0 | 0.15 | 1.32 | 1.52 | -0.01 | 0.01 | -0.89 | 2.58 | 3.39 | 3.14 | -0.01 | 0.02 | -0.30 | 1.448 | 1.048 | 63.75 | 19.9 |
| 6.1 | 0.25 | 1.48 | 1.49 | 0.04 | 0.02 | -0.88 | 2.57 | 3.78 | 3.28 | -0.02 | 0.05 | -0.66 | 1.493 | 1.075 | 66.44 | 20.1 |
| 6.2 | -0.03 | 1.00 | 1.37 | 0.02 | -0.07 | -0.55 | 2.39 | 3.78 | 3.42 | 0.08 | 0.07 | -0.80 | 1.427 | 1.121 | 70.43 | 21.1 |
| 6.3 | 0.15 | 0.85 | 0.91 | -0.08 | -0.08 | -0.36 | 1.77 | 3.40 | 3.39 | 0.04 | -0.04 | -0.65 | 1.335 | 1.070 | 68.30 | 19.6 |
| 6.4 | 0.58 | 0.94 | 0.76 | -0.08 | 0.01 | -0.40 | 1.71 | 3.11 | 2.84 | -0.04 | -0.06 | -0.60 | 1.309 | 0.975 | 63.22 | 16.8 |
| 6.5 | 0.75 | 1.11 | 1.02 | 0.00 | 0.03 | -0.29 | 1.63 | 3.01 | 2.64 | -0.09 | 0.03 | -0.69 | 1.337 | 0.908 | 59.82 | 14.8 |
| 6.6 | 1.00 | 1.14 | 0.98 | 0.06 | -0.04 | -0.16 | 1.66 | 2.99 | 2.59 | -0.03 | 0.01 | -0.61 | 1.355 | 0.890 | 59.55 | 14.2 |
| 6.7 | 1.02 | 1.13 | 1.03 | 0.05 | -0.02 | -0.13 | 1.64 | 2.92 | 2.19 | 0.02 | -0.02 | -0.51 | 1.332 | 0.845 | 57.38 | 13.1 |
| 6.8 | 1.26 | 1.06 | 1.50 | 0.01 | -0.01 | -0.12 | 1.46 | 2.75 | 2.06 | 0.03 | -0.04 | -0.46 | 1.363 | 0.766 | 52.83 | 11.5 |
| 6.9 | 1.56 | 1.27 | 1.75 | 0.00 | 0.04 | -0.16 | 1.56 | 2.41 | 2.20 | 0.03 | -0.04 | -0.38 | 1.429 | 0.719 | 50.31 | 10.9 |
| 7.0 | 1.66 | 1.68 | 1.86 | -0.02 | 0.04 | -0.24 | 1.72 | 2.42 | 2.46 | 0.04 | 0.03 | -0.40 | 1.505 | 0.730 | 51.82 | 11.5 |
| 7.1 | 1.65 | 1.95 | 1.76 | -0.05 | -0.02 | -0.30 | 1.71 | 2.66 | 2.49 | 0.01 | 0.04 | -0.50 | 1.531 | 0.747 | 53.73 | 11.9 |
| 7.2 | 1.96 | 1.97 | 1.84 | -0.05 | -0.04 | -0.19 | 1.57 | 3.05 | 2.48 | -0.02 | -0.02 | -0.66 | 1.576 | 0.751 | 54.79 | 12.3 |
| 7.3 | 2.25 | 1.68 | 1.93 | -0.02 | 0.03 | -0.04 | 2.01 | 3.36 | 2.62 | -0.07 | -0.01 | -0.70 | 1.621 | 0.822 | 60.80 | 14.1 |
| 7.4 | 2.00 | 1.16 | 1.77 | 0.04 | -0.03 | 0.22 | 2.24 | 3.16 | 2.68 | -0.04 | 0.05 | -0.61 | 1.548 | 0.869 | 65.18 | 14.8 |
| 7.5 | 1.92 | 1.35 | 1.88 | 0.04 | -0.07 | 0.18 | 2.15 | 2.65 | 2.50 | -0.01 | -0.03 | -0.31 | 1.532 | 0.793 | 60.31 | 13.1 |
| 7.6 | 1.99 | 1.67 | 2.12 | 0.04 | 0.00 | 0.00 | 2.03 | 2.82 | 2.76 | 0.02 | -0.07 | -0.39 | 1.599 | 0.794 | 61.18 | 13.4 |
| 7.7 | 2.30 | 1.65 | 1.91 | 0.02 | 0.04 | 0.15 | 2.03 | 2.93 | 2.97 | 0.02 | -0.04 | -0.42 | 1.619 | 0.817 | 63.75 | 14.1 |
| 7.8 | 2.49 | 1.67 | 1.78 | 0.01 | 0.06 | 0.09 | 2.33 | 3.16 | 2.92 | 0.05 | -0.03 | -0.27 | 1.646 | 0.853 | 67.40 | 15.1 |
| 7.9 | 2.54 | 1.30 | 1.81 | -0.05 | 0.08 | 0.02 | 2.62 | 3.29 | 2.87 | 0.03 | 0.04 | -0.37 | 1.637 | 0.893 | 71.51 | 15.9 |
| 8.0 | 2.40 | 1.09 | 1.90 | -0.03 | 0.02 | 0.15 | 3.00 | 2.89 | 2.93 | -0.03 | 0.08 | -0.38 | 1.619 | 0.908 | 73.62 | 16.0 |
| 8.1 | 1.98 | 1.42 | 1.89 | 0.01 | -0.03 | 0.10 | 2.95 | 2.72 | 3.14 | -0.01 | 0.08 | -0.28 | 1.611 | 0.912 | 74.85 | 15.8 |
| 8.2 | 2.24 | 1.59 | 1.74 | 0.01 | -0.09 | 0.07 | 2.73 | 2.92 | 3.22 | 0.02 | 0.03 | -0.46 | 1.635 | 0.904 | 75.16 | 15.8 |
| 8.3 | 2.31 | 1.42 | 1.63 | -0.03 | -0.06 | 0.37 | 3.13 | 3.16 | 3.32 | 0.02 | -0.07 | -0.51 | 1.651 | 0.969 | 81.50 | 17.4 |
| 8.4 | 2.23 | 1.26 | 1.47 | -0.06 | 0.04 | 0.55 | 3.20 | 2.94 | 3.31 | -0.03 | -0.07 | -0.21 | 1.614 | 0.976 | 83.08 | 17.6 |
| 8.5 | 2.27 | 1.47 | 1.32 | 0.03 | 0.06 | 0.45 | 3.53 | 2.95 | 3.25 | -0.08 | 0.03 | 0.06 | 1.633 | 0.992 | 85.46 | 17.8 |
| 8.6 | 2.01 | 1.48 | 1.38 | 0.05 | 0.00 | 0.23 | 3.78 | 3.18 | 3.11 | 0.03 | 0.05 | 0.18 | 1.636 | 1.026 | 89.41 | 18.3 |
| 8.7 | 1.80 | 1.19 | 1.45 | -0.05 | -0.03 | 0.09 | 4.01 | 3.37 | 3.28 | 0.01 | 0.02 | 0.09 | 1.631 | 1.088 | 95.95 | 19.5 |
| 8.8 | 1.31 | 0.95 | 1.30 | 0.01 | -0.02 | 0.06 | 4.20 | 3.15 | 3.36 | -0.08 | -0.02 | 0.13 | 1.574 | 1.135 | 101.19 | 20.4 |
| 8.9 | 0.83 | 1.00 | 1.21 | 0.09 | 0.01 | -0.10 | 3.97 | 3.06 | 3.47 | -0.03 | -0.01 | 0.06 | 1.526 | 1.147 | 103.43 | 20.6 |
| 9.0 | 0.71 | 0.89 | 0.89 | 0.08 | 0.03 | -0.05 | 3.67 | 2.99 | 3.47 | 0.06 | 0.02 | -0.08 | 1.468 | 1.150 | 104.89 | 20.7 |
| 9.1 | 0.70 | 0.98 | 0.85 | -0.02 | -0.03 | 0.00 | 3.54 | 2.81 | 3.29 | 0.09 | 0.08 | -0.04 | 1.443 | 1.113 | 102.62 | 19.8 |
| 9.2 | 0.67 | 1.13 | 0.74 | -0.06 | -0.11 | -0.04 | 3.49 | 2.89 | 3.37 | 0.03 | 0.01 | -0.02 | 1.450 | 1.120 | 104.47 | 20.1 |
| 9.3 | 0.56 | 1.11 | 0.51 | -0.05 | -0.06 | -0.04 | 3.51 | 2.95 | 3.14 | -0.01 | -0.08 | -0.07 | 1.416 | 1.130 | 106.52 | 20.5 |
| 9.4 | 0.41 | 1.18 | 0.67 | -0.03 | 0.00 | -0.03 | 3.47 | 3.07 | 2.95 | -0.01 | -0.08 | -0.01 | 1.415 | 1.117 | 106.45 | 20.2 |
| 9.5 | 0.22 | 0.99 | 0.75 | -0.03 | 0.05 | -0.13 | 3.31 | 3.27 | 3.12 | -0.03 | -0.06 | -0.04 | 1.406 | 1.150 | 110.76 | 21.1 |
| 9.6 | 0.26 | 0.78 | 0.45 | 0.00 | 0.07 | -0.10 | 3.17 | 3.21 | 3.18 | -0.05 | -0.02 | -0.11 | 1.363 | 1.168 | 113.63 | 21.6 |
| 9.7 | 0.13 | 0.66 | 0.32 | 0.03 | 0.06 | -0.11 | 3.18 | 3.06 | 2.92 | -0.02 | 0.04 | -0.11 | 1.312 | 1.163 | 114.31 | 21.7 |
| 9.8 | 0.03 | 0.77 | 0.40 | 0.02 | 0.00 | -0.11 | 2.97 | 2.91 | 2.72 | -0.02 | 0.06 | -0.15 | 1.284 | 1.117 | 110.93 | 20.7 |
| 9.9 | 0.06 | 0.92 | 0.54 | 0.04 | -0.05 | -0.09 | 2.85 | 3.03 | 2.75 | 0.00 | 0.02 | -0.17 | 1.310 | 1.099 | 110.28 | 20.2 |
| 10.0 | 0.04 | 0.85 | 0.45 | 0.02 | -0.01 | -0.10 | 2.81 | 3.23 | 2.83 | 0.02 | -0.05 | -0.15 | 1.311 | 1.128 | 114.30 | 21.0 |
| 10.1 | -0.05 | 0.67 | 0.39 | 0.01 | 0.06 | -0.12 | 2.72 | 3.39 | 2.70 | 0.01 | -0.01 | -0.21 | 1.283 | 1.143 | 117.00 | 21.6 |
| 10.2 | -0.06 | 0.41 | 0.46 | 0.00 | 0.02 | -0.10 | 2.53 | 3.36 | 2.66 | 0.01 | 0.06 | -0.25 | 1.251 | 1.138 | 117.69 | 21.5 |
| 10.3 | 0.06 | 0.26 | 0.50 | 0.01 | -0.05 | -0.06 | 2.41 | 3.26 | 2.67 | 0.01 | 0.05 | -0.31 | 1.239 | 1.122 | 117.13 | 21.0 |
| 10.4 | 0.14 | 0.23 | 0.51 | -0.02 | -0.06 | 0.01 | 2.42 | 3.17 | 2.75 | 0.01 | -0.02 | -0.33 | 1.243 | 1.119 | 117.95 | 20.9 |
| 10.5 | 0.13 | 0.16 | 0.41 | -0.01 | 0.00 | 0.06 | 2.43 | 3.26 | 2.82 | -0.01 | -0.05 | -0.31 | 1.241 | 1.143 | 121.60 | 21.5 |
| 10.6 | 0.15 | -0.13 | 0.31 | 0.01 | 0.02 | 0.13 | 2.35 | 3.26 | 2.77 | -0.01 | 0.00 | -0.31 | 1.205 | 1.158 | 124.46 | 22.1 |
| 10.7 | 0.28 | -0.32 | 0.31 | 0.02 | 0.01 | 0.20 | 2.38 | 3.04 | 2.75 | 0.00 | -0.01 | -0.22 | 1.187 | 1.148 | 124.50 | 22.1 |
| 10.8 | 0.22 | -0.38 | 0.26 | 0.01 | 0.03 | 0.16 | 2.58 | 2.87 | 2.81 | 0.02 | 0.02 | -0.13 | 1.181 | 1.166 | 127.63 | 22.8 |
| 10.9 | -0.03 | -0.47 | 0.14 | 0.00 | -0.02 | 0.11 | 2.51 | 2.66 | 2.85 | 0.02 | 0.04 | -0.13 | 1.130 | 1.182 | 130.55 | 23.9 |
| 11.0 | 0.04 | -0.35 | -0.02 | -0.02 | -0.03 | 0.07 | 2.32 | 2.48 | 2.81 | 0.01 | -0.03 | -0.14 | 1.102 | 1.150 | 128.23 | 23.2 |
| 11.5 | -0.27 | -0.26 | -0.44 | 0.03 | 0.00 | 0.13 | 2.57 | 2.41 | 2.38 | 0.01 | -0.01 | -0.18 | 1.038 | 1.183 | 137.87 | 25.2 |
| 12.0 | -0.64 | -0.73 | -0.57 | 0.00 | 0.01 | 0.26 | 2.20 | 1.79 | 1.98 | -0.06 | 0.01 | -0.07 | 0.851 | 1.171 | 142.37 | 29.1 |
| 12.5 | -0.71 | -0.53 | -0.67 | 0.00 | 0.01 | 0.11 | 1.35 | 1.35 | 1.40 | -0.01 | -0.02 | 0.02 | 0.660 | 1.036 | 131.20 | 31.0 |
| 13.0 | -0.40 | -0.40 | -0.43 | 0.01 | 0.01 | 0.10 | 0.91 | 0.99 | 1.10 | 0.00 | 0.02 | 0.02 | 0.579 | 0.863 | 113.76 | 28.6 |
| 13.5 | -0.07 | -0.17 | -0.22 | 0.00 | 0.00 | 0.11 | 0.89 | 0.96 | 0.86 | -0.01 | 0.00 | -0.01 | 0.617 | 0.732 | 100.21 | 21.7 |
| 14.0 | -0.03 | -0.04 | -0.08 | 0.00 | -0.02 | 0.06 | 0.72 | 0.84 | 0.78 | -0.01 | 0.00 | 0.06 | 0.603 | 0.645 | 91.55 | 19.4 |
| 14.5 | 0.15 | 0.05 | 0.14 | -0.01 | 0.00 | 0.07 | 0.64 | 0.74 | 0.72 | 0.00 | 0.01 | 0.04 | 0.639 | 0.546 | 80.19 | 14.5 |
| 15.0 | 0.32 | 0.20 | 0.17 | 0.01 | -0.01 | 0.05 | 0.67 | 0.70 | 0.71 | 0.01 | 0.00 | 0.02 | 0.693 | 0.500 | 76.00 | 11.2 |
| 15.5 | 0.36 | 0.29 | 0.25 | 0.00 | 0.01 | 0.03 | 0.69 | 0.68 | 0.67 | 0.00 | 0.00 | 0.04 | 0.723 | 0.471 | 74.03 | 9.5 |
| 16.0 | 0.27 | 0.27 | 0.27 | -0.01 | -0.01 | 0.05 | 0.70 | 0.63 | 0.61 | -0.01 | 0.00 | 0.02 | 0.698 | 0.464 | 75.30 | 10.0 |
| 16.5 | 0.26 | 0.29 | 0.29 | 0.00 | 0.00 | -0.02 | 0.58 | 0.57 | 0.56 | 0.00 | 0.00 | 0.05 | 0.678 | 0.422 | 70.51 | 9.4 |
| 17.0 | 0.33 | 0.36 | 0.39 | 0.00 | 0.01 | -0.01 | 0.52 | 0.51 | 0.49 | 0.00 | 0.00 | 0.02 | 0.701 | 0.362 | 62.39 | 7.3 |
| 17.5 | 0.44 | 0.44 | 0.43 | 0.00 | -0.01 | 0.00 | 0.46 | 0.49 | 0.49 | 0.00 | 0.00 | 0.00 | 0.736 | 0.325 | 57.66 | 5.6 |
| 18.0 | 0.51 | 0.47 | 0.49 | 0.00 | 0.00 | 0.00 | 0.45 | 0.46 | 0.45 | -0.01 | 0.00 | 0.00 | 0.762 | 0.299 | 54.49 | 4.6 |
| 18.5 | 0.55 | 0.53 | 0.53 | -0.01 | 0.00 | 0.00 | 0.45 | 0.44 | 0.44 | 0.00 | 0.00 | 0.01 | 0.783 | 0.282 | 52.89 | 3.9 |
| 19.0 | 0.60 | 0.57 | 0.59 | 0.00 | 0.01 | 0.01 | 0.47 | 0.43 | 0.40 | 0.00 | 0.00 | -0.02 | 0.809 | 0.267 | 51.45 | 3.2 |
| 19.5 | 0.60 | 0.61 | 0.61 | 0.01 | 0.00 | 0.00 | 0.44 | 0.43 | 0.39 | 0.00 | 0.00 | 0.00 | 0.821 | 0.255 | 50.46 | 2.9 |
| 20.0 | 0.65 | 0.62 | 0.67 | 0.00 | 0.00 | 0.01 | 0.43 | 0.43 | 0.42 | 0.00 | 0.01 | 0.00 | 0.844 | 0.252 | 51.14 | 2.6 |
| 20.5 | 0.66 | 0.65 | 0.69 | 0.00 | -0.01 | 0.01 | 0.43 | 0.41 | 0.42 | 0.00 | 0.00 | -0.01 | 0.853 | 0.247 | 51.34 | 2.4 |
| 21.0 | 0.69 | 0.69 | 0.71 | 0.00 | 0.00 | 0.02 | 0.44 | 0.40 | 0.43 | 0.01 | 0.00 | -0.01 | 0.869 | 0.243 | 51.69 | 2.1 |
| 21.5 | 0.69 | 0.68 | 0.72 | 0.01 | 0.01 | 0.02 | 0.42 | 0.44 | 0.45 | 0.01 | 0.01 | 0.00 | 0.872 | 0.250 | 54.57 | 2.2 |
| 22.0 | 0.72 | 0.71 | 0.70 | 0.00 | 0.00 | 0.01 | 0.40 | 0.43 | 0.44 | 0.00 | 0.00 | 0.01 | 0.877 | 0.241 | 53.71 | 2.0 |
| 22.5 | 0.73 | 0.71 | 0.71 | 0.00 | 0.00 | 0.01 | 0.43 | 0.42 | 0.44 | -0.01 | -0.01 | 0.01 | 0.883 | 0.244 | 55.53 | 2.0 |

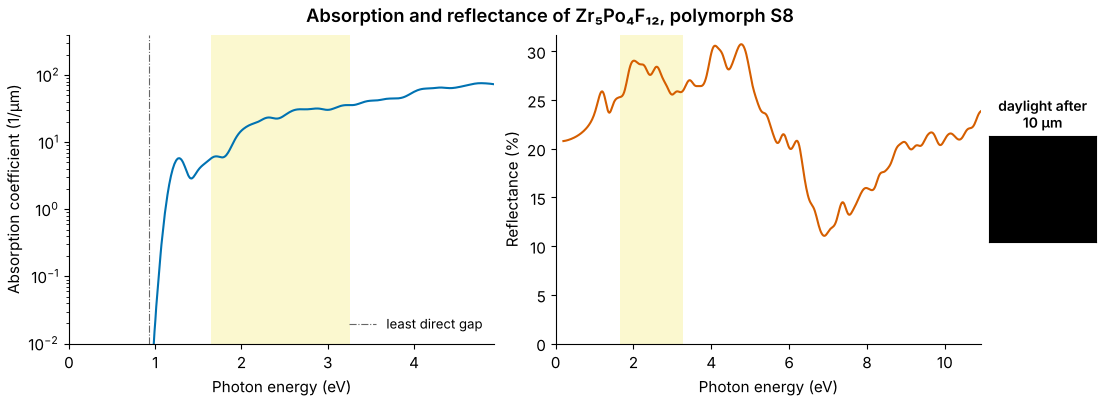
The absorption coefficient of the mean permittivity (left), and the reflectance face on as a mean over polarisations, smoothed by 0.05 eV (middle), moved up by 0.30 eV to HSE06's gap. Yellow marks the visible range. The square is the colour of daylight after 10 µm of the crystal, with no loss to reflection.

Daylight that has passed 10 µm of the crystal has the CIELAB coordinates L* 0, a* 0, b* 0, which is black. With no shift it has L* 0, a* 0, b* 0, which is black. Daylight and the eye are the CIE's standards, D65 and the observer of 1931.

These are the most prominent peaks of the mean ε₂ between bands below 11 eV, after smoothing by 0.1 eV. The shares are those of the transitions within 0.25 eV of each, by the shells on which they start and end.

| Energy (eV) | ε₂ | Largest shares |
| --- | --- | --- |
| 2.64 | 5.98 | Po p → Zr d 55% and Zr d → Zr d 17% |
| 4.08 | 6.72 | Po p → Zr d 53% and Zr d → Zr d 15% |
| 8.78 | 3.52 | F p → Zr d 28%, Po p → Zr d 11% and Po p → Zr s 8% |

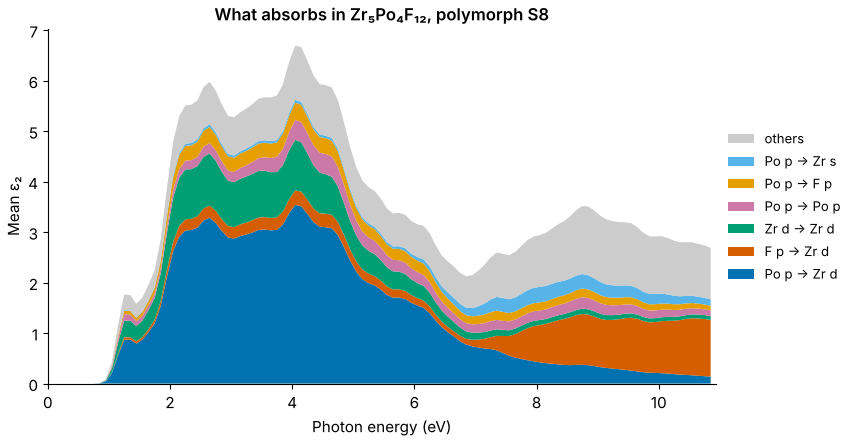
The mean ε₂, moved up by 0.30 eV to HSE06's gap, smoothed by 0.1 eV and split by the shells on which its transitions start and end. The shares are those at the coarser mesh's points, by the states' weights in the atoms' spheres.

#### Energy loss and films

A fast electron loses energy in proportion to −Im(1/ε), which peaks at a plasmon, where ε₁ passes through zero. A peak at which ε₁ stays far from zero comes from transitions between bands, and the main plasmon can lie above the range shown. Local fields, which are left out, move such peaks, and transitions above 30 eV count here only by their static part.

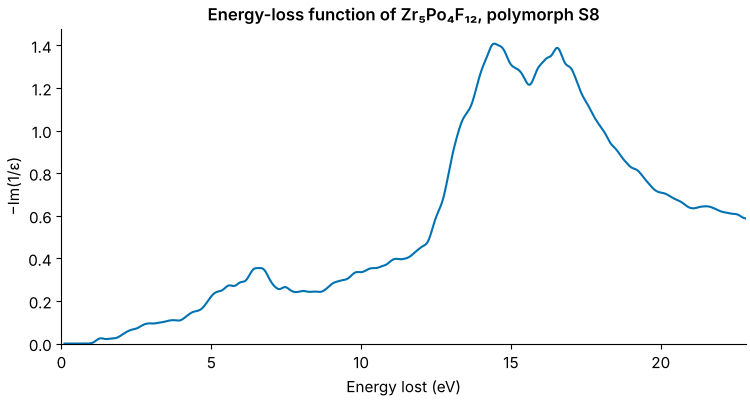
The loss function of the mean permittivity, as fast electrons would see it at small angles, moved up by 0.30 eV to HSE06's gap, smoothed by 0.1 eV.

| Peak (eV) | −Im(1/ε) | ε₁ there | ε₂ there |
| --- | --- | --- | --- |
| 14.44 | 1.41 | 0.10 | 0.69 |
| 16.54 | 1.39 | 0.29 | 0.56 |

A free-standing film of thickness d passes the share |(1 − r²) e^(iδ) / (1 − r² e^(2iδ))|² of the light, with r = (√ε − 1)/(√ε + 1) and δ = 2π √ε d/λ. The table gives it in %, for the mean permittivity.

| Wavelength (nm) | 50 nm | 200 nm | 1000 nm |
| --- | --- | --- | --- |
| 193 | 4.9 | 0.0 | 0.0 |
| 248 | 2.8 | 0.0 | 0.0 |
| 355 | 8.6 | 0.0 | 0.0 |
| 405 | 13.1 | 0.1 | 0.0 |
| 486 | 13.5 | 0.2 | 0.0 |
| 589 | 17.9 | 1.4 | 0.0 |
| 656 | 23.7 | 9.4 | 0.0 |
| 1064 | 38.8 | 36.3 | 4.8 |
| 1550 | 70.1 | 53.3 | 42.9 |
| 2500 | 86.6 | 43.1 | 72.9 |

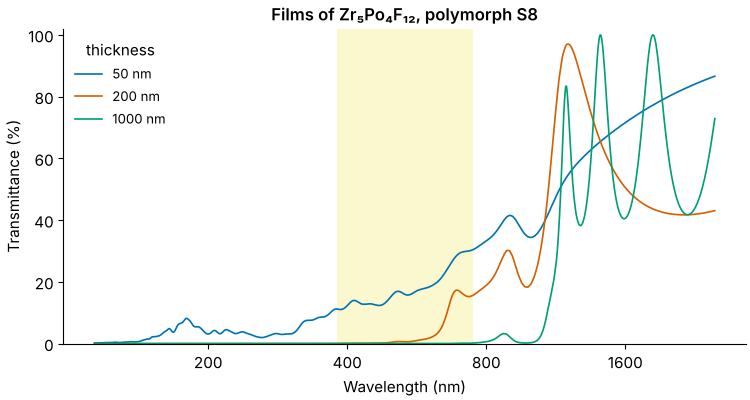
The transmittance of free-standing films of fine grains, with their interference fringes, moved up by 0.30 eV to HSE06's gap. Yellow marks the visible range.

#### Refractive index

Under the gap the principal indices are the roots of the tensor's eigenvalues, and the birefringence is the greatest less the least. The lattice's part, which lowers the index in the infrared, is left out.

| Wavelength (nm) | Least | Middle | Greatest | Mean | Birefringence |
| --- | --- | --- | --- | --- | --- |
| 1550 | 2.499 | 2.771 | 3.080 | 2.783 | 0.581 |
| 2500 | 2.457 | 2.714 | 2.959 | 2.710 | 0.502 |
| 5000 | 2.440 | 2.690 | 2.916 | 2.682 | 0.476 |

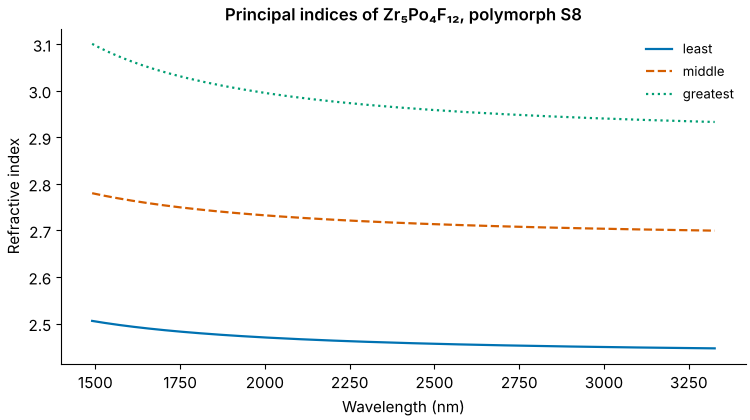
The three principal refractive indices where the crystal doesn't absorb by direct transitions, moved up by 0.30 eV to HSE06's gap. The lattice's part is left out.

Up to 0.70 eV the mean permittivity fits Sellmeier's form n² = 5.0572 + 2.1265 λ²/(λ² − 0.53765), with λ in µm, and misses by 1.7e-04 as a root mean square. From it come the group index, n − λ dn/dλ, and the dispersion of the group velocity, λ³/(2πc²) d²n/dλ². The lattice's part, which turns the dispersion negative in the infrared, is left out.

| Wavelength (nm) | Index | Group index | Dispersion (fs²/mm) |
| --- | --- | --- | --- |
| 2500 | 2.717 | 2.798 | 1194 |

#### Excitons

The gap is indirect, so this is the exciton between the two band edges, and not the one that light makes directly. The band structure's run gave the edges' curvatures along x, y and z, as inverse masses in units of the free electron's: 6.331, 0.021, 0.131 for holes and 3.407, 0.000, 0.283 for electrons. Their means are 2.161 and 1.230, so the reduced mass is μ = 1/(2.161 + 1.230) = 0.295. With the electronic permittivity ε = 7.18, the hydrogen model binds an exciton by 13.606 eV × μ/ε² = 78 meV, at a radius of 0.529 Å × ε/μ = 12.9 Å. The model leaves out the masses' anisotropy, and the lattice's own screening, which would lower the binding. kT at 300 K is 25.9 meV.

#### As a solar absorber

A film of thickness d with a mirror behind it absorbs the share 1 − exp(−2αd) of each energy in the standard spectrum AM1.5G (ASTM G173, 1000 W/m²), which gives its short-circuit current J. Its dark current is taken as the emission of a perfect absorber with its gap of 0.9202 eV, without spin–orbit coupling, at 300 K: J₀ = 2πq (kT)³ (x² + 2x + 2) exp(−x)/(h³c²) = 1.28e-10 mA/cm², with q the electron's charge and x the gap over kT. So a weak edge lowers the current, and isn't allowed to raise the open-circuit voltage, V = kT ln(J/J₀ + 1)/q. The efficiency is the greatest power on the diode's curve, J × V × the fill factor, over the sunlight's. All the sunlight above the gap would give 52.0 mA/cm² and 30.4%, which is Shockley and Queisser's limit. Defects, reflection and transport are left out.

| Thickness (nm) | J (mA/cm²) | Share of the light above the gap (%) | V (V) | Fill factor | Efficiency (%) |
| --- | --- | --- | --- | --- | --- |
| 50 | 24.70 | 47 | 0.672 | 0.841 | 14.0 |
| 100 | 32.43 | 62 | 0.679 | 0.842 | 18.5 |
| 200 | 39.01 | 75 | 0.684 | 0.843 | 22.5 |
| 500 | 43.76 | 84 | 0.687 | 0.844 | 25.3 |
| 1000 | 45.00 | 86 | 0.687 | 0.844 | 26.1 |
| 2000 | 45.80 | 88 | 0.688 | 0.844 | 26.6 |
| 5000 | 46.89 | 90 | 0.688 | 0.844 | 27.2 |

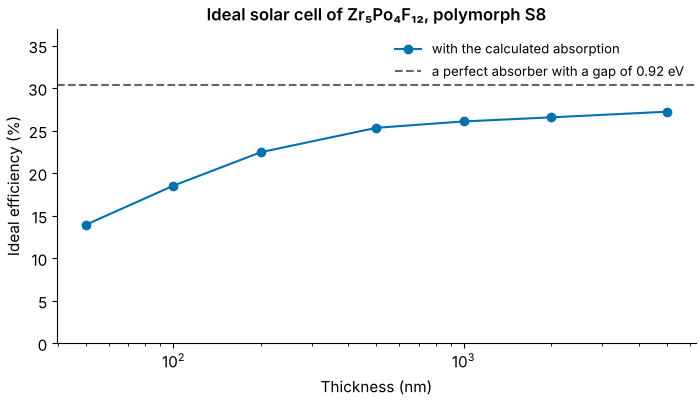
An ideal solar cell's efficiency against the film's thickness, with two passes of the light and a perfect absorber's dark current.

#### Error bars

Each value was found again from the coarser mesh's spectrum, and with the gap raised by its own error bar. Its error bar is the root of the sum of the two changes' squares. That covers the sampling of the Brillouin zone alone. The last column has each value with r²SCAN+rVV10's own gap, and so shows how much it hangs on the functional. Neither covers excitons, local fields or the lattice's motion.

|  | Finer mesh | Coarser mesh | Gap raised by its error bar | ± | With no shift |
| --- | --- | --- | --- | --- | --- |
| Mean electronic permittivity after the shift | 7.183 | 6.988 | 7.131 | 0.203 | 7.805 |
| Least principal permittivity | 5.928 | 5.861 | 5.894 | 0.076 | 6.322 |
| Greatest principal permittivity | 8.426 | 7.894 | 8.353 | 0.537 | 9.309 |
| Mean index at 1550 nm | 2.7833 | 2.7262 | 2.7677 | 0.0592 | – |
| Birefringence at 1550 nm without local fields | 0.5805 | 0.4459 | 0.5668 | 0.1353 | – |
| Energy at which absorption first reaches 1 per µm (eV) | 1.118 | 1.269 | 1.145 | 0.153 | 0.833 |
| Absorption 0.5 eV above the least direct gap (1/µm) | 2.94 | 4.69 | 3.00 | 1.75 | 2.28 |
| Absorption 1 eV above the least direct gap (1/µm) | 11.41 | 9.03 | 11.59 | 2.39 | 9.55 |
| Ideal solar efficiency of a 500 nm film (%) | 25.34 | 21.69 | 25.88 | 3.69 | 17.05 |
| Ideal solar efficiency of a 2 µm film (%) | 26.57 | 23.18 | 27.18 | 3.45 | 18.18 |
| Solar limit of a perfect absorber with the same gap (%) | 30.37 | 30.37 | 31.07 | 0.70 | 19.84 |
| Reflectance at 589 nm (%) | 28.81 | 30.12 | 28.93 | 1.32 | 27.57 |

The error bar of HSE06's gaps is the 0.0292 eV between its two meshes, and covers the mesh alone.

#### Limits

The shift rests on HSE06. Another hybrid can give another gap, which the error bars don't cover.

Local fields differ between the axes, so they can change the birefringence by far more than its error bar here. A self-consistent response to a field includes them, and this spectrum doesn't.

Gaussians at a few k-points give the absorption just above the edge as separate bumps, and what they spill under the least direct gap is cut from ε₂ but kept in ε₁. So the onset and any thin film's efficiency are rough.



Further known sources of error: the limited number of empty bands.

## Carrier masses of Zr5Po4F12 (S8)

The bands are VASP's, in r²SCAN, with a Hubbard U where the polymorph has one.

The values are those of state S8, which stands for the polymorph.

### The bands

The cell, in Å, is the one relaxed in r²SCAN+rVV10, with 42 atoms. Tensors below are in its Cartesian frame, directions in square brackets are the nearest short multiples of its vectors, within 8°, and k-points are fractions of its reciprocal vectors.

```
    7.7236     0.0000     0.0000
    3.8580     7.5723     0.0000
    1.9157     0.8476    14.3403
```

The density was found in r²SCAN without spin–orbit coupling, in VASP, with plane waves to 500 eV on a 4×4×2 mesh. rVV10, which serves the forces, is left out.

VASP printed these iterations, with the energy, its change and the residuals:

```
       N       E                     dE             d eps       ncg     rms          rms(c)
DAV:   1    -0.921987261242E+03   -0.92199E+03   -0.17546E+01 14664   0.166E+01    0.428E+00
DAV:   2    -0.921370755079E+03    0.61651E+00   -0.18848E+00 16824   0.113E+01    0.182E+00
DAV:   3    -0.921364944863E+03    0.58102E-02   -0.55773E-01 17680   0.299E+00    0.975E-01
DAV:   4    -0.921362999242E+03    0.19456E-02   -0.66295E-02 18016   0.139E+00    0.447E-01
DAV:   5    -0.921363505049E+03   -0.50581E-03   -0.16105E-02 17520   0.654E-01    0.139E-01
DAV:   6    -0.921363755230E+03   -0.25018E-03   -0.38310E-03 15760   0.332E-01    0.896E-02
DAV:   7    -0.921363892916E+03   -0.13769E-03   -0.10927E-03 12232   0.187E-01    0.235E-02
DAV:   8    -0.921363862708E+03    0.30208E-04   -0.14938E-04  7744   0.855E-02    0.889E-03
DAV:   9    -0.921363848919E+03    0.13789E-04   -0.62455E-05  7360   0.664E-02    0.437E-03
DAV:  10    -0.921363825397E+03    0.23521E-04   -0.44496E-05  7360   0.547E-02    0.249E-03
DAV:  11    -0.921363810837E+03    0.14560E-04   -0.31967E-05  7360   0.467E-02    0.199E-03
DAV:  12    -0.921363799058E+03    0.11779E-04   -0.23042E-05  7360   0.390E-02    0.160E-03
DAV:  13    -0.921363792496E+03    0.65617E-05   -0.16905E-05  7360   0.331E-02
   1 F= -.92136379E+03 E0= -.92136379E+03  d E =-.270623E-35
```

Transport needs the bands' slopes within a few kT of each edge, which a uniform mesh smooths over where a valley is narrow. So the levels were found on a 6×6×4 mesh, and its spacing was then halved at some of the places where a band bends sharply near an edge, the sharpest first. That gave 150 distinct k-points, 76 of them on the uniform mesh. 9 valence and 12 conduction bands come within 1.2 eV of the edges, and BoltzTraP2 fitted each by a Fourier series that reaches 212 Å in real space. The density, the levels and the fit took 20369 s on 16 CPUs (Intel Xeon @ 2.80GHz).

These are the levels in eV that VASP returned at those k-points, beginning with the nearest to either edge. V1 is the highest valence level and C1 the lowest conduction level.

| k | V3 | V2 | V1 | C1 | C2 | C3 |
| --- | --- | --- | --- | --- | --- | --- |
| (0, 0.5, 0) | 3.3355 | 3.5474 | 3.6210 | 4.2627 | 4.6233 | 4.7759 |
| (0, 0.5, 0.5) | 3.3375 | 3.5425 | 3.6193 | 4.2433 | 4.6189 | 4.7873 |
| (0, 0.5, 0.125) | 3.3358 | 3.5467 | 3.6208 | 4.2599 | 4.6227 | 4.7777 |
| (0, 0.5, 0.25) | 3.3365 | 3.5449 | 3.6202 | 4.2530 | 4.6210 | 4.7818 |
| (0, 0.458, −0.062) | 3.3263 | 3.5450 | 3.6202 | 4.2622 | 4.6234 | 4.7751 |
| (0, 0.458, −0.125) | 3.3265 | 3.5445 | 3.6199 | 4.2596 | 4.6229 | 4.7765 |
| (0, 0.5, 0.375) | 3.3372 | 3.5432 | 3.6196 | 4.2461 | 4.6196 | 4.7860 |
| (0, 0.417, 0.5) | 3.2999 | 3.5372 | 3.6138 | 4.2453 | 4.6202 | 4.7803 |
| (0, 0.417, 0) | 3.2984 | 3.5387 | 3.6185 | 4.2655 | 4.6249 | 4.7700 |
| (0, 0.417, 0.125) | 3.2986 | 3.5386 | 3.6182 | 4.2644 | 4.6245 | 4.7707 |
| (0, 0.417, −0.062) | 3.2985 | 3.5386 | 3.6182 | 4.2638 | 4.6245 | 4.7711 |
| (0, 0.417, −0.375) | 3.2998 | 3.5372 | 3.6143 | 4.2464 | 4.6206 | 4.7795 |
| (0, 0.417, −0.125) | 3.2987 | 3.5383 | 3.6176 | 4.2607 | 4.6239 | 4.7724 |
| (0, 0.417, −0.188) | 3.2989 | 3.5380 | 3.6168 | 4.2569 | 4.6230 | 4.7744 |
| (0, 0.417, 0.25) | 3.2991 | 3.5381 | 3.6166 | 4.2580 | 4.6229 | 4.7743 |
| (0, 0.417, −0.25) | 3.2992 | 3.5377 | 3.6158 | 4.2528 | 4.6220 | 4.7764 |
| (0, 0.417, 0.375) | 3.2996 | 3.5376 | 3.6148 | 4.2501 | 4.6211 | 4.7784 |
| (0, 0.375, −0.125) | 3.2533 | 3.5289 | 3.6143 | 4.2630 | 4.6254 | 4.7667 |
| (0, 0.333, 0.5) | 3.2012 | 3.5218 | 3.6016 | 4.2502 | 4.6235 | 4.7675 |
| (0, 0.333, −0.375) | 3.2010 | 3.5208 | 3.6027 | 4.2502 | 4.6236 | 4.7666 |
| (0, 0.375, −0.188) | 3.2534 | 3.5292 | 3.6130 | 4.2587 | 4.6244 | 4.7685 |
| (0, 0.333, 0) | 3.1995 | 3.5162 | 3.6128 | 4.2726 | 4.6289 | 4.7580 |
| (0, 0.333, 0.125) | 3.1997 | 3.5169 | 3.6120 | 4.2725 | 4.6286 | 4.7586 |
| (0, 0.333, −0.125) | 3.1998 | 3.5169 | 3.6106 | 4.2660 | 4.6274 | 4.7604 |
| (0, 0.25, −0.375) | 3.2086 | 3.4951 | 3.5913 | 4.2548 | 4.6270 | 4.7540 |
| (0, 0, 0.5) | 3.4269 | 3.4976 | 3.5753 | 4.2550 | 4.6271 | 4.7395 |
| (0, 0.333, 0.25) | 3.2003 | 3.5187 | 3.6085 | 4.2660 | 4.6268 | 4.7618 |
| (0, 0.333, −0.25) | 3.2004 | 3.5187 | 3.6065 | 4.2568 | 4.6252 | 4.7638 |
| (0, 0.333, 0.375) | 3.2009 | 3.5208 | 3.6041 | 4.2568 | 4.6247 | 4.7656 |
| (0, 0.167, 0.5) | 3.2307 | 3.4664 | 3.5808 | 4.2573 | 4.6286 | 4.7458 |
| (0, 0.25, 0) | 3.2056 | 3.4854 | 3.6061 | 4.2809 | 4.6331 | 4.7464 |
| (0, 0.25, 0.125) | 3.2055 | 3.4868 | 3.6048 | 4.2810 | 4.6330 | 4.7468 |
| (0, 0.25, −0.125) | 3.2066 | 3.4870 | 3.6030 | 4.2732 | 4.6313 | 4.7484 |
| (0, 0.25, −0.25) | 3.2078 | 3.4908 | 3.5970 | 4.2623 | 4.6288 | 4.7516 |
| (0, 0.167, 0) | 3.2288 | 3.4515 | 3.6001 | 4.2874 | 4.6357 | 4.7382 |
| (0, 0.25, 0.25) | 3.2062 | 3.4905 | 3.5996 | 4.2735 | 4.6309 | 4.7500 |
| (0, 0.167, −0.25) | 3.2307 | 3.4585 | 3.5899 | 4.2671 | 4.6308 | 4.7422 |
| (0, 0, 0) | 3.4089 | 3.4965 | 3.5954 | 4.2907 | 4.6347 | 4.7329 |
| (0.042, −0.417, 0.188) | 3.3138 | 3.5294 | 3.5887 | 4.2710 | 4.6261 | 4.7754 |
| (0, 0.167, 0.25) | 3.2288 | 3.4583 | 3.5922 | 4.2776 | 4.6331 | 4.7413 |
| (0.042, −0.375, 0.188) | 3.2775 | 3.5216 | 3.5857 | 4.2726 | 4.6274 | 4.7698 |
| (0, 0, 0.25) | 3.4173 | 3.4972 | 3.5859 | 4.2728 | 4.6306 | 4.7356 |
| (0.042, 0.458, −0.125) | 3.3138 | 3.5281 | 3.5899 | 4.2729 | 4.6242 | 4.7815 |
| (0.042, 0.458, −0.062) | 3.3134 | 3.5290 | 3.5901 | 4.2757 | 4.6249 | 4.7806 |
| (0.042, −0.417, 0.125) | 3.3136 | 3.5297 | 3.5894 | 4.2742 | 4.6264 | 4.7730 |
| (0.042, 0.417, −0.125) | 3.2770 | 3.5203 | 3.5867 | 4.2747 | 4.6254 | 4.7771 |
| (0.042, −0.375, 0.125) | 3.2773 | 3.5214 | 3.5870 | 4.2761 | 4.6278 | 4.7675 |
| (0.042, 0.417, −0.062) | 3.2767 | 3.5207 | 3.5874 | 4.2778 | 4.6263 | 4.7770 |
| (0.083, −0.417, 0.5) | 3.3227 | 3.4857 | 3.5183 | 4.2964 | 4.6318 | 4.7907 |
| (0.083, 0.5, 0.5) | 3.3206 | 3.4854 | 3.5188 | 4.2966 | 4.6321 | 4.7858 |
| (0.083, 0.5, −0.375) | 3.3214 | 3.4841 | 3.5197 | 4.2971 | 4.6298 | 4.7885 |
| (0.083, −0.417, −0.375) | 3.3233 | 3.4847 | 3.5199 | 4.2981 | 4.6298 | 4.7910 |
| (0.083, −0.417, 0.375) | 3.3213 | 3.4892 | 3.5157 | 4.2987 | 4.6335 | 4.7866 |
| (0.083, 0.5, 0.375) | 3.3194 | 3.4893 | 3.5167 | 4.3000 | 4.6338 | 4.7845 |
| (0.083, 0.5, −0.25) | 3.3213 | 3.4859 | 3.5190 | 4.3010 | 4.6284 | 4.7906 |
| (0.083, −0.333, 0.375) | 3.2517 | 3.4815 | 3.5010 | 4.3024 | 4.6360 | 4.7802 |
| (0.083, −0.417, −0.25) | 3.3226 | 3.4865 | 3.5198 | 4.3027 | 4.6286 | 4.7871 |
| (0.083, −0.417, 0.25) | 3.3200 | 3.4941 | 3.5127 | 4.3036 | 4.6336 | 4.7825 |
| (0.083, 0.417, −0.25) | 3.2493 | 3.4758 | 3.5057 | 4.3044 | 4.6312 | 4.7787 |
| (0.083, 0.5, 0.25) | 3.3184 | 3.4945 | 3.5135 | 4.3051 | 4.6338 | 4.7865 |
| (0.083, 0.417, 0.375) | 3.2474 | 3.4811 | 3.5035 | 4.3059 | 4.6370 | 4.7762 |
| (0.083, 0.5, −0.125) | 3.3203 | 3.4904 | 3.5166 | 4.3062 | 4.6283 | 4.7920 |
| (0.083, −0.333, 0.25) | 3.2505 | 3.4796 | 3.5045 | 4.3072 | 4.6363 | 4.7733 |
| (0.083, −0.417, −0.125) | 3.3213 | 3.4905 | 3.5178 | 4.3075 | 4.6287 | 4.7824 |
| (0.083, −0.417, 0.125) | 3.3194 | 3.4973 | 3.5113 | 4.3081 | 4.6322 | 4.7800 |
| (0.083, −0.25, 0.375) | 3.1508 | 3.4563 | 3.4939 | 4.3087 | 4.6402 | 4.7713 |
| (0.083, 0.5, 0.125) | 3.3182 | 3.4980 | 3.5112 | 4.3090 | 4.6320 | 4.7894 |
| (0.083, −0.333, −0.25) | 3.2526 | 3.4747 | 3.5109 | 4.3090 | 4.6320 | 4.7734 |
| (0.083, 0.5, 0) | 3.3190 | 3.4957 | 3.5131 | 4.3095 | 4.6298 | 4.7918 |
| (0.083, −0.417, 0) | 3.3199 | 3.4951 | 3.5141 | 4.3098 | 4.6302 | 4.7800 |
| (0.083, 0.417, −0.125) | 3.2491 | 3.4755 | 3.5080 | 4.3100 | 4.6310 | 4.7854 |
| (0.083, 0.333, −0.25) | 3.1486 | 3.4521 | 3.4964 | 4.3107 | 4.6356 | 4.7633 |
| (0.083, 0.417, 0.25) | 3.2472 | 3.4801 | 3.5065 | 4.3115 | 4.6368 | 4.7819 |
| (0.083, −0.333, 0.125) | 3.2500 | 3.4768 | 3.5093 | 4.3125 | 4.6353 | 4.7673 |
| (0.083, −0.333, −0.125) | 3.2515 | 3.4738 | 3.5134 | 4.3137 | 4.6322 | 4.7671 |
| (0.083, 0.333, 0.375) | 3.1487 | 3.4571 | 3.4956 | 4.3138 | 4.6415 | 4.7675 |
| (0.083, −0.25, 0.25) | 3.1504 | 3.4511 | 3.5006 | 4.3138 | 4.6407 | 4.7643 |
| (0.083, 0.417, 0) | 3.2484 | 3.4765 | 3.5093 | 4.3144 | 4.6324 | 4.7904 |
| (0.083, 0.417, 0.125) | 3.2476 | 3.4782 | 3.5088 | 4.3150 | 4.6348 | 4.7886 |
| (0.083, −0.333, 0) | 3.2504 | 3.4747 | 3.5127 | 4.3152 | 4.6335 | 4.7649 |
| (0.083, 0.333, −0.125) | 3.1479 | 3.4482 | 3.5023 | 4.3170 | 4.6354 | 4.7706 |
| (0.083, −0.25, −0.25) | 3.1502 | 3.4498 | 3.5047 | 4.3173 | 4.6369 | 4.7587 |
| (0.083, −0.25, 0.125) | 3.1500 | 3.4468 | 3.5071 | 4.3199 | 4.6399 | 4.7563 |
| (0.083, 0.333, 0.25) | 3.1480 | 3.4524 | 3.5023 | 4.3201 | 4.6413 | 4.7752 |
| (0.083, −0.25, −0.125) | 3.1498 | 3.4461 | 3.5098 | 4.3222 | 4.6371 | 4.7526 |
| (0.083, 0.333, 0) | 3.1474 | 3.4471 | 3.5061 | 4.3223 | 4.6367 | 4.7790 |
| (0.083, −0.25, 0) | 3.1497 | 3.4450 | 3.5107 | 4.3234 | 4.6383 | 4.7518 |
| (0.083, 0.333, 0.125) | 3.1474 | 3.4487 | 3.5063 | 4.3236 | 4.6392 | 4.7810 |
| (0.333, 0.167, 0.25) | 2.7900 | 2.9736 | 3.4798 | 4.5835 | 4.7367 | 4.8538 |
| (0.333, 0.167, 0) | 2.7818 | 2.9764 | 3.4796 | 4.5773 | 4.7206 | 4.8199 |
| (0.333, 0.167, 0.5) | 2.7919 | 2.9665 | 3.4791 | 4.6187 | 4.7478 | 4.8368 |
| (0.333, 0.167, −0.25) | 2.7839 | 2.9693 | 3.4789 | 4.6106 | 4.7273 | 4.8112 |
| (0.167, 0.167, 0.5) | 3.0907 | 3.3007 | 3.4685 | 4.4265 | 4.6824 | 4.7766 |
| (0.167, 0.5, 0) | 3.2378 | 3.2816 | 3.3905 | 4.3973 | 4.6477 | 4.8250 |
| (0.167, 0.167, −0.25) | 3.0929 | 3.3000 | 3.4669 | 4.4238 | 4.6669 | 4.7659 |
| (0.167, 0.5, −0.25) | 3.2429 | 3.2773 | 3.3911 | 4.3977 | 4.6518 | 4.8030 |
| (0.167, 0.167, 0.25) | 3.0898 | 3.3057 | 3.4665 | 4.4254 | 4.6764 | 4.8055 |
| (0.167, −0.333, 0) | 3.2369 | 3.2904 | 3.3873 | 4.3980 | 4.6482 | 4.7977 |
| (0.167, −0.333, −0.25) | 3.2408 | 3.2901 | 3.3889 | 4.3983 | 4.6514 | 4.7975 |
| (0.167, 0.5, 0.25) | 3.2386 | 3.2808 | 3.3913 | 4.3986 | 4.6592 | 4.8127 |
| (0.167, −0.333, 0.25) | 3.2397 | 3.2851 | 3.3877 | 4.3990 | 4.6588 | 4.7979 |
| (0.167, 0.5, 0.5) | 3.2440 | 3.2765 | 3.3918 | 4.3991 | 4.6636 | 4.7925 |
| (0.167, −0.333, 0.5) | 3.2443 | 3.2846 | 3.3892 | 4.3994 | 4.6622 | 4.7966 |
| (0.167, 0.167, 0) | 3.0918 | 3.3053 | 3.4648 | 4.4228 | 4.6624 | 4.7856 |
| (0.167, 0, 0.5) | 3.0989 | 3.3028 | 3.4647 | 4.4272 | 4.6818 | 4.7818 |
| (0.167, 0, −0.25) | 3.0978 | 3.3055 | 3.4641 | 4.4247 | 4.6656 | 4.7667 |
| (0.167, 0, 0.25) | 3.0994 | 3.3055 | 3.4630 | 4.4257 | 4.6761 | 4.7908 |
| (0.167, 0, 0) | 3.0982 | 3.3085 | 3.4624 | 4.4232 | 4.6615 | 4.7728 |
| (0.167, 0.333, 0) | 3.0264 | 3.2565 | 3.3413 | 4.4115 | 4.6567 | 4.8068 |
| (0.167, 0.333, −0.25) | 3.0254 | 3.2574 | 3.3392 | 4.4123 | 4.6623 | 4.7782 |
| (0.167, −0.167, 0) | 3.0360 | 3.2568 | 3.3438 | 4.4125 | 4.6569 | 4.7750 |
| (0.167, −0.167, −0.25) | 3.0366 | 3.2599 | 3.3433 | 4.4138 | 4.6613 | 4.7761 |
| (0.167, 0.333, 0.25) | 3.0267 | 3.2606 | 3.3426 | 4.4139 | 4.6693 | 4.8101 |
| (0.167, −0.167, 0.25) | 3.0356 | 3.2567 | 3.3407 | 4.4145 | 4.6687 | 4.7866 |
| (0.167, 0.333, 0.5) | 3.0257 | 3.2618 | 3.3403 | 4.4149 | 4.6761 | 4.7768 |
| (0.167, −0.167, 0.5) | 3.0362 | 3.2601 | 3.3401 | 4.4158 | 4.6739 | 4.7868 |
| (0.333, −0.333, −0.25) | 2.8513 | 3.0364 | 3.3988 | 4.5880 | 4.7136 | 4.8066 |
| (0.333, −0.333, 0) | 2.8371 | 3.0262 | 3.3974 | 4.5599 | 4.7102 | 4.8321 |
| (0.333, −0.333, 0.5) | 2.8535 | 3.0388 | 3.3948 | 4.5948 | 4.7257 | 4.7965 |
| (0.333, −0.333, 0.25) | 2.8394 | 3.0282 | 3.3933 | 4.5637 | 4.7228 | 4.8322 |
| (0.5, 0.333, 0.25) | 2.7985 | 2.9585 | 3.3693 | 4.6971 | 4.7598 | 4.7851 |
| (0.5, 0.167, 0.25) | 2.8028 | 2.9554 | 3.3692 | 4.7019 | 4.7489 | 4.7892 |
| (0.5, 0.167, 0) | 2.7943 | 2.9491 | 3.3688 | 4.6846 | 4.7357 | 4.7752 |
| (0.5, 0.333, 0) | 2.7860 | 2.9502 | 3.3688 | 4.6885 | 4.7361 | 4.7757 |
| (0.5, 0.333, 0.5) | 2.7944 | 2.9571 | 3.3662 | 4.7129 | 4.7679 | 4.8021 |
| (0.5, 0.167, 0.5) | 2.7974 | 2.9507 | 3.3659 | 4.7227 | 4.7713 | 4.7988 |
| (0.5, 0.333, −0.25) | 2.7819 | 2.9485 | 3.3657 | 4.6915 | 4.7601 | 4.7940 |
| (0.5, 0.167, −0.25) | 2.7888 | 2.9441 | 3.3656 | 4.6957 | 4.7558 | 4.7926 |
| (0.333, −0.167, 0) | 2.8450 | 3.0327 | 3.2176 | 4.5639 | 4.7126 | 4.8279 |
| (0.333, 0.5, 0) | 2.8530 | 3.0271 | 3.2205 | 4.5649 | 4.7155 | 4.8319 |
| (0.333, 0.5, 0.25) | 2.8583 | 3.0301 | 3.2180 | 4.5654 | 4.7284 | 4.8463 |
| (0.333, 0, 0) | 2.8115 | 2.9692 | 3.2629 | 4.5726 | 4.7162 | 4.8214 |
| (0.333, −0.167, 0.25) | 2.8455 | 3.0288 | 3.2155 | 4.5729 | 4.7248 | 4.8399 |
| (0.333, 0.333, 0) | 2.7893 | 2.9681 | 3.2672 | 4.5736 | 4.7225 | 4.8252 |
| (0.333, 0.333, 0.25) | 2.7945 | 2.9706 | 3.2685 | 4.5750 | 4.7361 | 4.8568 |
| (0.333, 0, 0.25) | 2.8138 | 2.9628 | 3.2630 | 4.5828 | 4.7311 | 4.8518 |
| (0.333, −0.167, −0.25) | 2.8559 | 3.0378 | 3.2198 | 4.5920 | 4.7183 | 4.8071 |
| (0.333, 0.333, 0.5) | 2.7944 | 2.9651 | 3.2700 | 4.6097 | 4.7424 | 4.8286 |
| (0.333, 0.5, −0.25) | 2.8617 | 3.0291 | 3.2204 | 4.5955 | 4.7189 | 4.8129 |
| (0.333, 0.333, −0.25) | 2.7878 | 2.9625 | 3.2687 | 4.6068 | 4.7261 | 4.8143 |
| (0.333, 0.5, 0.5) | 2.8682 | 3.0323 | 3.2179 | 4.5977 | 4.7328 | 4.8095 |
| (0.333, 0, 0.5) | 2.8176 | 2.9617 | 3.2639 | 4.6167 | 4.7432 | 4.8269 |
| (0.333, 0, −0.25) | 2.8152 | 2.9683 | 3.2638 | 4.6032 | 4.7247 | 4.8093 |
| (0.333, −0.167, 0.5) | 2.8570 | 3.0340 | 3.2177 | 4.6047 | 4.7305 | 4.8062 |
| (0.5, 0, 0) | 2.9159 | 2.9577 | 3.0444 | 4.6817 | 4.7366 | 4.7767 |
| (0.5, 0.5, 0) | 2.9152 | 2.9532 | 3.0527 | 4.6895 | 4.7377 | 4.7782 |
| (0.5, 0.5, 0.25) | 2.9143 | 2.9560 | 3.0543 | 4.6921 | 4.7650 | 4.7894 |
| (0.5, 0, 0.25) | 2.9152 | 2.9546 | 3.0464 | 4.7011 | 4.7501 | 4.7915 |
| (0.5, 0.5, 0.5) | 2.9144 | 2.9578 | 3.0560 | 4.7092 | 4.7673 | 4.8041 |
| (0.5, 0, 0.5) | 2.9141 | 2.9513 | 3.0487 | 4.7294 | 4.7715 | 4.8003 |

BoltzTraP2 returned 3.6209 eV for the valence band's top and 4.2434 eV for the conduction band's bottom. Their difference is a gap of 0.622 eV, against 0.623 eV in the run that relaxed the cell, which had rVV10 and other settings. A semilocal gap is too narrow, and a hybrid functional widens it by mixing in exact exchange. In separate runs in our DFT code, the dielectric-dependent hybrid of r²SCAN made this state's gap 0.626 eV wider than r²SCAN did, so for transport the two sides were moved that much further apart. That matters only for carriers that heat excites across it, and leaves the masses as they are.

A series can swing between its points, so 32 further k-points beside the edges were calculated and kept out of the fit:

| k | V1 calculated | V1 fitted | C1 calculated | C1 fitted |
| --- | --- | --- | --- | --- |
| (0.005, −0.012, 0.489) | 3.5750 | 3.5753 | 4.2553 | 4.2554 |
| (−0.026, −0.009, −0.472) | 3.5663 | 3.5726 | 4.2625 | 4.2618 |
| (−0.016, 0.032, 0.429) | 3.5727 | 3.5758 | 4.2603 | 4.2607 |
| (−0.068, 0.059, −0.443) | 3.5140 | 3.5488 | 4.2993 | 4.2962 |
| (0.005, 0.155, 0.489) | 3.5794 | 3.5800 | 4.2580 | 4.2582 |
| (−0.026, 0.158, −0.472) | 3.5704 | 3.5737 | 4.2633 | 4.2625 |
| (−0.016, 0.199, 0.429) | 3.5818 | 3.5798 | 4.2626 | 4.2628 |
| (−0.068, 0.226, −0.443) | 3.5202 | 3.5232 | 4.2933 | 4.2917 |
| (0.005, 0.322, −0.011) | 3.6111 | 3.6111 | 4.2738 | 4.2739 |
| (−0.026, 0.325, 0.028) | 3.6023 | 3.6017 | 4.2781 | 4.2781 |
| (−0.016, 0.365, −0.071) | 3.6108 | 3.6103 | 4.2686 | 4.2686 |
| (−0.068, 0.392, 0.057) | 3.5463 | 3.5444 | 4.2974 | 4.2972 |
| (0.005, 0.322, 0.239) | 3.6069 | 3.6069 | 4.2685 | 4.2686 |
| (−0.026, 0.325, 0.278) | 3.5968 | 3.5966 | 4.2686 | 4.2685 |
| (−0.016, 0.365, 0.179) | 3.6101 | 3.6096 | 4.2680 | 4.2679 |
| (−0.068, 0.392, 0.307) | 3.5458 | 3.5453 | 4.2876 | 4.2873 |
| (0.005, 0.322, 0.489) | 3.5991 | 3.5984 | 4.2518 | 4.2520 |
| (−0.026, 0.325, −0.472) | 3.5905 | 3.5900 | 4.2555 | 4.2552 |
| (−0.016, 0.365, 0.429) | 3.6041 | 3.6049 | 4.2525 | 4.2520 |
| (−0.068, 0.392, −0.443) | 3.5420 | 3.5412 | 4.2823 | 4.2819 |
| (0.005, 0.488, −0.011) | 3.6205 | 3.6204 | 4.2629 | 4.2629 |
| (−0.026, 0.491, 0.028) | 3.6093 | 3.6074 | 4.2678 | 4.2677 |
| (−0.016, −0.468, −0.071) | 3.6157 | 3.6138 | 4.2652 | 4.2652 |
| (−0.068, −0.441, 0.057) | 3.5431 | 3.5438 | 4.2968 | 4.2968 |
| (0.005, 0.488, 0.239) | 3.6197 | 3.6193 | 4.2545 | 4.2545 |
| (−0.026, 0.491, 0.278) | 3.6090 | 3.6080 | 4.2564 | 4.2564 |
| (−0.016, −0.468, 0.179) | 3.6153 | 3.6149 | 4.2585 | 4.2585 |
| (−0.068, −0.441, 0.307) | 3.5413 | 3.5414 | 4.2853 | 4.2848 |
| (0.005, 0.488, 0.489) | 3.6187 | 3.6185 | 4.2436 | 4.2437 |
| (−0.026, 0.491, −0.472) | 3.6079 | 3.6064 | 4.2496 | 4.2496 |
| (−0.016, −0.468, 0.429) | 3.6137 | 3.6129 | 4.2464 | 4.2465 |
| (−0.068, −0.441, −0.443) | 3.5399 | 3.5394 | 4.2851 | 4.2844 |

Over all the bands, weighted by how near each level is to its edge, the root mean square miss is 3.7 meV. The series doesn't overshoot the calculated edges.

### Valleys and band edges

A valley is a minimum of a band's distance from the gap. Minima with a barrier of under 15 meV between them count as one valley, which is placed at a point of symmetry if it holds one, and its depth is that of its lowest point. These lie within 0.3 eV of their edge. Copies are those that symmetry makes, less any that are joined in that way, and more copies or bands hold more carriers at the same energy.

| Carriers | k | Depth (eV) | Copies | Bands |
| --- | --- | --- | --- | --- |
| holes | (0, 0.5, 0) | 0.000 | 1 | 1 |
| holes | (0, 0.5, 0) | 0.074 | 1 | 1 |
| holes | (0, 0, 0.5) | 0.123 | 1 | 1 |
| holes | (0, 0, 0.5) | 0.194 | 1 | 1 |
| holes | (0, 0.5, 0.5) | 0.284 | 1 | 1 |
| electrons | (0, 0.5, 0.5) | 0.000 | 1 | 1 |

The highest valence band is 0.58 eV wide among the calculated points, and the lowest conduction band 0.49 eV.

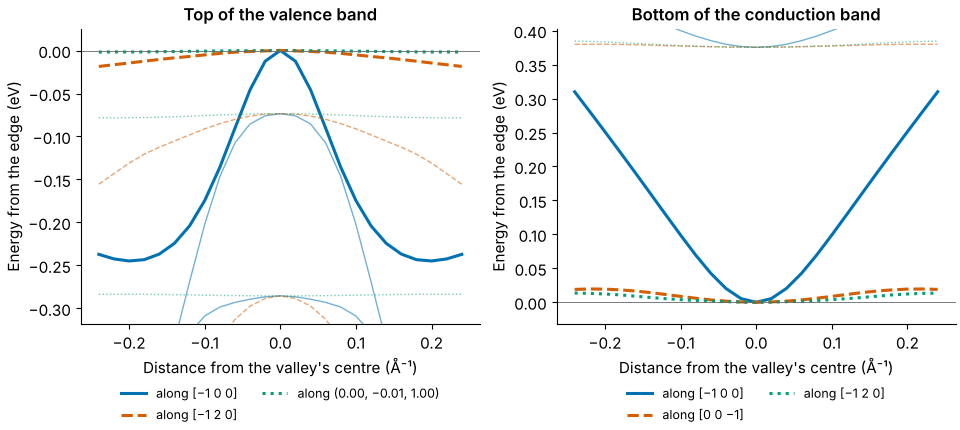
The interpolated bands of Zr5Po4F12 (S8) near each edge, in r²SCAN, along the three principal axes of that side's conductivity. Thick lines are the band at the edge, and thin ones any of the next three that come into view. The two panels have their own scales.

The band at the holes' edge, in eV from that edge, through k = (0, 0.5, 0):

| Distance (Å⁻¹) | Along [−1 0 0] | Along [−1 2 0] | Along (0.00, −0.01, 1.00) |
| --- | --- | --- | --- |
| −0.24 | −0.2371 | −0.0185 | −0.0018 |
| −0.22 | −0.2424 | −0.0165 | −0.0016 |
| −0.20 | −0.2448 | −0.0145 | −0.0017 |
| −0.18 | −0.2433 | −0.0124 | −0.0016 |
| −0.16 | −0.2368 | −0.0104 | −0.0013 |
| −0.14 | −0.2243 | −0.0085 | −0.0012 |
| −0.12 | −0.2040 | −0.0069 | −0.0009 |
| −0.10 | −0.1746 | −0.0051 | −0.0007 |
| −0.08 | −0.1359 | −0.0033 | −0.0005 |
| −0.06 | −0.0904 | −0.0019 | −0.0002 |
| −0.04 | −0.0457 | −0.0011 | −0.0002 |
| −0.02 | −0.0124 | −0.0004 | −0.0001 |
| 0.00 | 0.0001 | 0.0001 | 0.0001 |
| 0.02 | −0.0124 | −0.0004 | −0.0001 |
| 0.04 | −0.0457 | −0.0011 | −0.0002 |
| 0.06 | −0.0904 | −0.0019 | −0.0002 |
| 0.08 | −0.1359 | −0.0033 | −0.0005 |
| 0.10 | −0.1746 | −0.0051 | −0.0007 |
| 0.12 | −0.2040 | −0.0069 | −0.0009 |
| 0.14 | −0.2243 | −0.0085 | −0.0012 |
| 0.16 | −0.2368 | −0.0104 | −0.0013 |
| 0.18 | −0.2433 | −0.0124 | −0.0016 |
| 0.20 | −0.2448 | −0.0145 | −0.0017 |
| 0.22 | −0.2424 | −0.0165 | −0.0016 |
| 0.24 | −0.2371 | −0.0185 | −0.0018 |

Its rise is its mean move away from the gap at ±0.04 Å⁻¹, and a parabola has m/mₑ = 3.81 eV Å² × k² over that rise. These masses are the fitted series' at this one point, and the next section's average over all the warm carriers. A rise that is smaller than the fit's miss of 3.7 meV gives only a rough one.

| Along | Rise (meV) | Mass (mₑ) |
| --- | --- | --- |
| [−1 0 0] | 45.80 | 0.13 |
| [−1 2 0] | 1.20 | 5.1 |
| (0.00, −0.01, 1.00) | 0.30 | 20 |

The band at the electrons' edge, in eV from that edge, through k = (0, 0.5, 0.5):

| Distance (Å⁻¹) | Along [−1 0 0] | Along [0 0 −1] | Along [−1 2 0] |
| --- | --- | --- | --- |
| −0.24 | 0.3100 | 0.0189 | 0.0135 |
| −0.22 | 0.2808 | 0.0195 | 0.0130 |
| −0.20 | 0.2512 | 0.0193 | 0.0121 |
| −0.18 | 0.2213 | 0.0182 | 0.0108 |
| −0.16 | 0.1910 | 0.0165 | 0.0089 |
| −0.14 | 0.1603 | 0.0142 | 0.0070 |
| −0.12 | 0.1295 | 0.0114 | 0.0052 |
| −0.10 | 0.0990 | 0.0086 | 0.0038 |
| −0.08 | 0.0695 | 0.0059 | 0.0025 |
| −0.06 | 0.0426 | 0.0034 | 0.0015 |
| −0.04 | 0.0203 | 0.0016 | 0.0008 |
| −0.02 | 0.0053 | 0.0004 | 0.0002 |
| 0.00 | −0.0001 | −0.0001 | −0.0001 |
| 0.02 | 0.0053 | 0.0004 | 0.0002 |
| 0.04 | 0.0203 | 0.0016 | 0.0008 |
| 0.06 | 0.0426 | 0.0034 | 0.0015 |
| 0.08 | 0.0695 | 0.0059 | 0.0025 |
| 0.10 | 0.0990 | 0.0086 | 0.0038 |
| 0.12 | 0.1295 | 0.0114 | 0.0052 |
| 0.14 | 0.1603 | 0.0142 | 0.0070 |
| 0.16 | 0.1910 | 0.0165 | 0.0089 |
| 0.18 | 0.2213 | 0.0182 | 0.0108 |
| 0.20 | 0.2512 | 0.0193 | 0.0121 |
| 0.22 | 0.2808 | 0.0195 | 0.0130 |
| 0.24 | 0.3100 | 0.0189 | 0.0135 |

Its rises and masses are found in the same way. A rise that is smaller than the fit's miss gives only a rough mass.

| Along | Rise (meV) | Mass (mₑ) |
| --- | --- | --- |
| [−1 0 0] | 20.40 | 0.30 |
| [0 0 −1] | 1.70 | 3.6 |
| [−1 2 0] | 0.90 | 6.8 |

### Effective masses

The mass that counts for conduction averages over every valley and band that the carriers occupy. With one time τ between collisions, σ = ne²τ/m, so the calculated σ/τ and n give the tensor 1/m without any knowledge of τ.

For holes at 300 K, BoltzTraP2 returned these densities and conductivities, with σ/τ in 10¹⁶ S/(m s):

| Fermi level into the band (eV) | Holes per cm³ | xx | xy | xz | yy | yz | zz |
| --- | --- | --- | --- | --- | --- | --- | --- |
| −0.230 | 1.36×10¹⁶ | 0.1897 | −0.0002 | 0.0001 | 0.0036 | 0.0000 | 0.0008 |
| −0.210 | 2.95×10¹⁶ | 0.4112 | −0.0005 | 0.0003 | 0.0078 | 0.0000 | 0.0018 |
| −0.190 | 6.39×10¹⁶ | 0.8911 | −0.0010 | 0.0006 | 0.0168 | 0.0001 | 0.0039 |
| −0.170 | 1.39×10¹⁷ | 1.9308 | −0.0022 | 0.0014 | 0.0365 | 0.0002 | 0.0086 |
| −0.150 | 3.00×10¹⁷ | 4.1820 | −0.0047 | 0.0030 | 0.0790 | 0.0005 | 0.0185 |
| −0.130 | 6.50×10¹⁷ | 9.0495 | −0.0101 | 0.0066 | 0.1710 | 0.0010 | 0.0401 |
| −0.110 | 1.40×10¹⁸ | 19.5434 | −0.0218 | 0.0141 | 0.3696 | 0.0023 | 0.0865 |
| −0.090 | 3.02×10¹⁸ | 42.0273 | −0.0464 | 0.0302 | 0.7965 | 0.0048 | 0.1859 |
| −0.070 | 6.47×10¹⁸ | 89.5723 | −0.0969 | 0.0637 | 1.7056 | 0.0102 | 0.3953 |
| −0.050 | 1.36×10¹⁹ | 187.4440 | −0.1941 | 0.1304 | 3.6060 | 0.0208 | 0.8226 |
| −0.030 | 2.79×10¹⁹ | 378.6930 | −0.3588 | 0.2522 | 7.4531 | 0.0401 | 1.6404 |
| −0.010 | 5.45×10¹⁹ | 719.9140 | −0.5726 | 0.4436 | 14.8988 | 0.0699 | 3.0251 |
| +0.010 | 9.89×10¹⁹ | 1251.3900 | −0.7147 | 0.6825 | 28.7617 | 0.1054 | 4.9159 |

Between those rows, the 1.0×10¹⁷ holes per cm³ of a net doping of 10¹⁷ have this σ/τ, in the same unit:

```
    1.3937    -0.0016     0.0010
   -0.0016     0.0263     0.0002
    0.0010     0.0002     0.0062
```

Dividing by ne²/mₑ = 0.2818, also in that unit, gives 1/m in 1/mₑ:

```
    4.946    -0.006     0.004
   -0.006     0.093     0.001
    0.004     0.001     0.022
```

Its principal masses are 0.20 along [1 0 0], 11 along [−1 2 0] and over 30 along (0.00, −0.01, 1.00). The conductivity mass of grains side by side is their harmonic mean, 0.593 mₑ. The Fermi level lies 0.178 eV from the edge, inside the gap, where one parabolic band of free electrons would hold 2.52×10¹⁶ per cm³. The density-of-states mass is therefore (1.00×10¹⁷/2.52×10¹⁶)^(2/3) = 2.50 mₑ.

With four different tenths of the k-points left out of the fit, though never the two at the edges, the conductivity mass is 0.5991, 0.5945, 0.5943 and 0.5954. Its largest change, 0.0063 mₑ, is taken as the error from the sampling.

For electrons at 300 K, BoltzTraP2 returned these densities and conductivities, with σ/τ in 10¹⁶ S/(m s):

| Fermi level into the band (eV) | Electrons per cm³ | xx | xy | xz | yy | yz | zz |
| --- | --- | --- | --- | --- | --- | --- | --- |
| −0.238 | 1.15×10¹⁶ | 0.0870 | 0.0000 | −0.0002 | 0.0007 | 0.0001 | 0.0025 |
| −0.218 | 2.50×10¹⁶ | 0.1885 | 0.0000 | −0.0005 | 0.0015 | 0.0002 | 0.0054 |
| −0.198 | 5.42×10¹⁶ | 0.4087 | 0.0000 | −0.0010 | 0.0033 | 0.0005 | 0.0117 |
| −0.178 | 1.18×10¹⁷ | 0.8856 | 0.0001 | −0.0021 | 0.0072 | 0.0010 | 0.0252 |
| −0.158 | 2.55×10¹⁷ | 1.9187 | 0.0002 | −0.0046 | 0.0156 | 0.0023 | 0.0547 |
| −0.138 | 5.51×10¹⁷ | 4.1545 | 0.0005 | −0.0100 | 0.0337 | 0.0049 | 0.1183 |
| −0.118 | 1.19×10¹⁸ | 8.9841 | 0.0011 | −0.0215 | 0.0728 | 0.0105 | 0.2554 |
| −0.098 | 2.57×10¹⁸ | 19.3748 | 0.0023 | −0.0463 | 0.1565 | 0.0223 | 0.5491 |
| −0.078 | 5.52×10¹⁸ | 41.5398 | 0.0049 | −0.0987 | 0.3332 | 0.0466 | 1.1693 |
| −0.058 | 1.17×10¹⁹ | 87.9825 | 0.0102 | −0.2069 | 0.6954 | 0.0938 | 2.4407 |
| −0.038 | 2.44×10¹⁹ | 181.8440 | 0.0203 | −0.4184 | 1.3943 | 0.1740 | 4.8948 |
| −0.018 | 4.86×10¹⁹ | 359.0770 | 0.0376 | −0.7916 | 2.5977 | 0.2768 | 9.1056 |
| +0.002 | 9.08×10¹⁹ | 657.6780 | 0.0622 | −1.3412 | 4.3004 | 0.3374 | 14.9444 |

Between those rows, the 1.0×10¹⁷ electrons per cm³ of a net doping of 10¹⁷ have this σ/τ, in the same unit:

```
    0.7537     0.0001    -0.0018
    0.0001     0.0061     0.0009
   -0.0018     0.0009     0.0215
```

Dividing by ne²/mₑ = 0.2818, also in that unit, gives 1/m in 1/mₑ:

```
    2.675     0.000    -0.006
    0.000     0.022     0.003
   -0.006     0.003     0.076
```

Its principal masses are 0.37 along [1 0 0], 13 along [0 0 1] and over 30 along [−1 2 0]. The conductivity mass of grains side by side is their harmonic mean, 1.08 mₑ. The Fermi level lies 0.183 eV from the edge, inside the gap, where one parabolic band of free electrons would hold 2.15×10¹⁶ per cm³. The density-of-states mass is therefore (1.00×10¹⁷/2.15×10¹⁶)^(2/3) = 2.79 mₑ.

With four different tenths of the k-points left out of the fit, though never the two at the edges, the conductivity mass is 1.088, 1.084, 1.085 and 1.086. Its largest change, 0.0063 mₑ, is taken as the error from the sampling. BoltzTraP2's four fits and sums, for both carriers, took 59 s on 4 CPUs (AMD EPYC).

Hotter carriers reach further from the edge, where a band is no longer a parabola and other valleys begin:

| Carriers | T (K) | Lightest | Middle | Heaviest | Conductivity mass | Density-of-states mass |
| --- | --- | --- | --- | --- | --- | --- |
| holes | 300 | 0.202 | 10.7 | over 30 | 0.593 | 2.50 |
| holes | 600 | 0.285 | 3.28 | over 30 | 0.785 | 2.36 |
| holes | 900 | 0.369 | 2.13 | over 30 | 0.942 | 2.29 |
| electrons | 300 | 0.374 | 13.1 | over 30 | 1.08 | 2.79 |
| electrons | 600 | 0.463 | 28.4 | over 30 | 1.36 | 2.33 |
| electrons | 900 | 0.579 | over 30 | over 30 | 1.71 | 2.07 |

### The undoped crystal

A band holds carriers as N = 2(m kT/2πħ²)^(3/2) levels at its edge would, with m the density-of-states mass above. Heat then excites nᵢ = √(N_c N_v) exp(−E_g/2kT) of each kind. The gap is 0.622 + 0.626 = 1.248 eV, with the correction from the dielectric-dependent hybrid of r²SCAN, and is kept at its value for atoms at rest. Hybrids differ in how much exact exchange they mix in, and so in the gap. In the calculation of this polymorph's optics, HSE06 widens it by 0.920 − 0.621 = 0.299 eV. That would multiply nᵢ at 300 K by exp((0.626 − 0.299) eV/2kT), which is about 560, and shows how uncertain nᵢ is.

| T (K) | N_c (per cm³) | N_v (per cm³) | E_g/2kT | nᵢ (per cm³) | Fermi level above the valence top (eV) |
| --- | --- | --- | --- | --- | --- |
| 300 | 1.17×10²⁰ | 9.95×10¹⁹ | 24.15 | 3.52×10⁹ | 0.622 |
| 600 | 2.53×10²⁰ | 2.57×10²⁰ | 12.07 | 1.46×10¹⁵ | 0.625 |
| 900 | 3.88×10²⁰ | 4.52×10²⁰ | 8.05 | 1.34×10¹⁷ | 0.630 |

### Limits

A mass's error bar is its largest change when a tenth of the k-points is left out of the fit. That covers the sampling alone, and not the functional or the model. Along [−1 2 0] and (0.00, −0.01, 1.00) the holes' mass is over 3, so their motion that way would be by hopping, and band transport's values along it aren't to be believed. Along [0 0 1] and [−1 2 0] the electrons' mass is over 3, so their motion that way would be by hopping, and band transport's values along it aren't to be believed. Spin–orbit coupling is left out of S8, though heavy elements make up much of a band edge in the run that relaxed the cell, so that side's mass is uncertain. No Boltzmann mobility is given. It would need the static permittivity and the elastic constants of this cell from DFT. Whether the crystal can be doped is a question for its defects.

## Thermoelectric transport in Zr5Po4F12 (S8)

The bands are VASP's, in r²SCAN, with a Hubbard U where the polymorph has one.

The values are those of state S8, which stands for the polymorph. The bands, and any rates of scattering, are those of the calculation of the carriers.

### From the bands alone

The Seebeck coefficient S is the mean entropy that a carrier takes with it, over its charge. It depends on how the time between collisions changes with energy, and not on its size, so with few carriers, all of one kind, the bands nearly settle it. Rigid bands are filled to each doping. Two simple models show how much it hangs on the scattering: one time for all carriers, and a rate in proportion to the density of states, as sound waves give. σ/τ is the conductivity for each second of that one time. A mean S is tr(σS)/tr σ, in which each direction counts by its conductivity, so off-diagonal terms can put it outside the three entries shown. The second model's rate can turn the sign of S, which is that model's doing and no prediction. Where heat excites about as many carriers as the doping gives, electrons and holes cancel in S, which then hangs on the gap and on the ratio of their times.

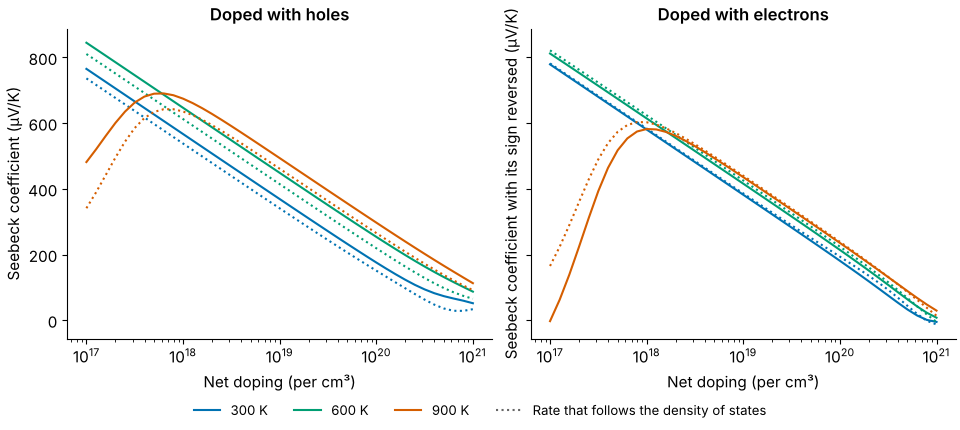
The Seebeck coefficient of Zr5Po4F12 (S8) from its bands alone, for grains side by side. Solid lines give every carrier the same time between collisions, and dotted ones a rate of scattering in proportion to the density of states.

With holes, BoltzTraP2's sums give the following, with S in μV/K:

| T (K) | Net doping per cm³ | Fermi level into the band (eV) | S xx | S yy | S zz | Mean S | Mean S in the second model | σ/τ (S/(m s)) |
| --- | --- | --- | --- | --- | --- | --- | --- | --- |
| 300 | 10¹⁷ | −0.178 | +763 | +916 | +725 | +765 | +736 | 4.75×10¹⁵ |
| 300 | 3×10¹⁷ | −0.150 | +668 | +821 | +631 | +671 | +642 | 1.43×10¹⁶ |
| 300 | 10¹⁸ | −0.119 | +564 | +718 | +527 | +567 | +538 | 4.75×10¹⁶ |
| 300 | 3×10¹⁸ | −0.090 | +470 | +624 | +432 | +472 | +444 | 1.42×10¹⁷ |
| 300 | 10¹⁹ | −0.058 | +366 | +525 | +327 | +369 | +341 | 4.71×10¹⁷ |
| 300 | 3×10¹⁹ | −0.028 | +272 | +440 | +230 | +275 | +248 | 1.39×10¹⁸ |
| 300 | 10²⁰ | +0.010 | +172 | +365 | +117 | +176 | +151 | 4.33×10¹⁸ |
| 300 | 3×10²⁰ | +0.060 | +88 | +289 | +19 | +97 | +66 | 1.10×10¹⁹ |
| 300 | 10²¹ | +0.155 | +33 | +126 | +2 | +52 | +34 | 2.75×10¹⁹ |
| 600 | 10¹⁷ | −0.406 | +831 | +1006 | +775 | +845 | +811 | 3.59×10¹⁵ |
| 600 | 3×10¹⁷ | −0.349 | +737 | +911 | +682 | +751 | +716 | 1.08×10¹⁶ |
| 600 | 10¹⁸ | −0.287 | +633 | +807 | +578 | +647 | +613 | 3.59×10¹⁶ |
| 600 | 3×10¹⁸ | −0.230 | +539 | +713 | +483 | +552 | +518 | 1.08×10¹⁷ |
| 600 | 10¹⁹ | −0.167 | +435 | +608 | +379 | +449 | +414 | 3.57×10¹⁷ |
| 600 | 3×10¹⁹ | −0.109 | +341 | +513 | +284 | +355 | +320 | 1.06×10¹⁸ |
| 600 | 10²⁰ | −0.041 | +239 | +405 | +180 | +254 | +219 | 3.42×10¹⁸ |
| 600 | 3×10²⁰ | +0.031 | +149 | +297 | +89 | +167 | +132 | 9.44×10¹⁸ |
| 600 | 10²¹ | +0.145 | +66 | +154 | +21 | +87 | +65 | 2.58×10¹⁹ |
| 900 | 10¹⁷ | −0.602 | +427 | +920 | −239 | +482 | +341 | 7.31×10¹⁵ |
| 900 | 3×10¹⁷ | −0.555 | +624 | +878 | +169 | +657 | +577 | 1.13×10¹⁶ |
| 900 | 10¹⁸ | −0.473 | +655 | +790 | +530 | +675 | +636 | 3.07×10¹⁶ |
| 900 | 3×10¹⁸ | −0.389 | +578 | +698 | +519 | +595 | +562 | 8.99×10¹⁶ |
| 900 | 10¹⁹ | −0.295 | +476 | +594 | +425 | +494 | +461 | 2.98×10¹⁷ |
| 900 | 3×10¹⁹ | −0.208 | +382 | +498 | +332 | +400 | +367 | 8.90×10¹⁷ |
| 900 | 10²⁰ | −0.110 | +280 | +391 | +230 | +297 | +265 | 2.91×10¹⁸ |
| 900 | 3×10²⁰ | −0.012 | +188 | +288 | +140 | +206 | +176 | 8.26×10¹⁸ |
| 900 | 10²¹ | +0.127 | +96 | +159 | +72 | +113 | +91 | 2.36×10¹⁹ |

With four different tenths of the k-points left out of the fit, the mean S at 300 K and 10¹⁹ holes per cm³ is +369.9, +369.1, +368.4 and +369.2.

With electrons, BoltzTraP2's sums give the following, with S in μV/K:

| T (K) | Net doping per cm³ | Fermi level into the band (eV) | S xx | S yy | S zz | Mean S | Mean S in the second model | σ/τ (S/(m s)) |
| --- | --- | --- | --- | --- | --- | --- | --- | --- |
| 300 | 10¹⁷ | −0.183 | −781 | −721 | −713 | −779 | −782 | 2.60×10¹⁵ |
| 300 | 3×10¹⁷ | −0.154 | −687 | −626 | −619 | −684 | −687 | 7.81×10¹⁵ |
| 300 | 10¹⁸ | −0.123 | −583 | −522 | −515 | −581 | −584 | 2.60×10¹⁶ |
| 300 | 3×10¹⁸ | −0.094 | −488 | −427 | −420 | −486 | −489 | 7.80×10¹⁶ |
| 300 | 10¹⁹ | −0.063 | −384 | −323 | −315 | −382 | −386 | 2.59×10¹⁷ |
| 300 | 3×10¹⁹ | −0.033 | −289 | −227 | −218 | −287 | −293 | 7.69×10¹⁷ |
| 300 | 10²⁰ | +0.005 | −183 | −120 | −104 | −181 | −194 | 2.47×10¹⁸ |
| 300 | 3×10²⁰ | +0.056 | −81 | −26 | +24 | −80 | −97 | 6.54×10¹⁸ |
| 300 | 10²¹ | +0.215 | +6 | −9 | −150 | +5 | +13 | 9.93×10¹⁸ |
| 600 | 10¹⁷ | −0.405 | −813 | −758 | −751 | −812 | −822 | 2.07×10¹⁵ |
| 600 | 3×10¹⁷ | −0.348 | −719 | −676 | −656 | −718 | −728 | 6.21×10¹⁵ |
| 600 | 10¹⁸ | −0.286 | −616 | −574 | −552 | −614 | −624 | 2.07×10¹⁶ |
| 600 | 3×10¹⁸ | −0.229 | −521 | −479 | −458 | −520 | −529 | 6.21×10¹⁶ |
| 600 | 10¹⁹ | −0.166 | −417 | −375 | −353 | −416 | −425 | 2.06×10¹⁷ |
| 600 | 3×10¹⁹ | −0.107 | −322 | −280 | −257 | −320 | −330 | 6.13×10¹⁷ |
| 600 | 10²⁰ | −0.038 | −215 | −176 | −150 | −214 | −224 | 1.97×10¹⁸ |
| 600 | 3×10²⁰ | +0.041 | −113 | −87 | −54 | −113 | −121 | 5.26×10¹⁸ |
| 600 | 10²¹ | +0.206 | −6 | −33 | −153 | −8 | +5 | 9.52×10¹⁸ |
| 900 | 10¹⁷ | −0.590 | −64 | +938 | −569 | +3 | −165 | 5.97×10¹⁵ |
| 900 | 3×10¹⁷ | −0.544 | −417 | +868 | −643 | −375 | −477 | 7.33×10¹⁵ |
| 900 | 10¹⁸ | −0.461 | −590 | +279 | −605 | −582 | −603 | 1.73×10¹⁶ |
| 900 | 3×10¹⁸ | −0.377 | −535 | −335 | −519 | −534 | −540 | 4.98×10¹⁶ |
| 900 | 10¹⁹ | −0.283 | −436 | −399 | −416 | −436 | −440 | 1.64×10¹⁷ |
| 900 | 3×10¹⁹ | −0.196 | −341 | −321 | −323 | −341 | −345 | 4.88×10¹⁷ |
| 900 | 10²⁰ | −0.095 | −235 | −221 | −225 | −235 | −239 | 1.57×10¹⁸ |
| 900 | 3×10²⁰ | +0.011 | −136 | −134 | −156 | −136 | −137 | 4.19×10¹⁸ |
| 900 | 10²¹ | +0.181 | −27 | −78 | −173 | −29 | −14 | 8.43×10¹⁸ |

With four different tenths of the k-points left out of the fit, the mean S at 300 K and 10¹⁹ electrons per cm³ is −382.2, −382.0, −382.0 and −381.4.

### Limits

The error bar on a Seebeck coefficient from the bands alone is its largest change when a tenth of the k-points is left out of the fit. That covers the sampling alone, and not the functional or the model. Along [−1 2 0] and (0.00, −0.01, 1.00) the holes' mass is over 3, so their motion that way would be by hopping, and band transport's values along it aren't to be believed. Along [0 0 1] and [−1 2 0] the electrons' mass is over 3, so their motion that way would be by hopping, and band transport's values along it aren't to be believed. Spin–orbit coupling is left out of S8, though heavy elements make up much of a band edge in the run that relaxed the cell, so that side's mass is uncertain. No power factor is given. It would need the static permittivity and the elastic constants of this cell from DFT. The bands are taken as rigid, and as they are at 0 K. Whether the crystal can be doped so far, or survives these temperatures, isn't decided here.
